# Simulated properties of VXe2Se3N, polymorph S155

The nominal charges in VXe2Se3N are V +5, Xe +2, Se -2 and N -3. A structure search gave the polymorphs and their orderings their names. “The learned potential” is the interatomic potential of that search. Our DFT code, like VASP, is a plane-wave DFT code. r²SCAN+EpsX is a hybrid whose share of exact exchange is set by the crystal's calculated ε∞. These logs supplement a report on the compound, whose other calculations supply the inputs that aren't derived here.

S155, an ordered state, as partly relaxed in r²SCAN+rVV10 with no U, in fractional coordinates:
P1; a 6.874, b 11.287, c 25.280, α 78.3, β 85.8, γ 81.5
V 0.282 0.531 0.363
V 0.595 0.362 0.247
V 0.797 0.531 0.363
V 0.010 0.804 0.242
V 0.155 0.975 0.359
V 0.499 0.805 0.242
V 0.698 0.974 0.359
V 0.140 0.361 0.246
Se 0.292 0.732 0.179
Se 0.744 0.770 0.320
Se 0.505 0.603 0.424
Se 0.939 0.008 0.279
Se 0.236 0.940 0.182
Se 0.434 0.878 0.424
Se 0.788 0.733 0.181
Se 0.236 0.770 0.321
Se 0.004 0.604 0.427
Se 0.550 0.566 0.286
Se 0.736 0.938 0.183
Se 0.056 0.396 0.424
Se 0.412 0.206 0.217
Se 0.858 0.333 0.320
Se 0.388 0.095 0.397
Se 0.058 0.566 0.284
Se 0.362 0.460 0.176
Se 0.558 0.399 0.422
Se 0.905 0.241 0.208
Se 0.355 0.328 0.326
Se 0.883 0.131 0.387
Se 0.437 0.004 0.285
Se 0.862 0.457 0.181
Se 0.931 0.878 0.430
Xe 0.252 0.419 0.570
Xe 0.203 0.243 0.061
Xe 0.188 0.878 0.572
Xe 0.182 0.272 0.791
Xe 0.679 0.521 0.802
Xe 0.100 0.688 0.039
Xe 0.698 0.041 0.815
Xe 0.212 0.811 0.795
Xe 0.657 0.108 0.541
Xe 0.553 0.906 0.034
Xe 0.716 0.655 0.565
Xe 0.729 0.228 0.939
Xe 0.173 0.486 0.912
Xe 0.653 0.482 0.035
Xe 0.715 0.852 0.688
Xe 0.725 0.315 0.674
N 0.108 0.955 0.921
N 0.288 0.601 0.689
N 0.138 0.577 0.691
N 0.229 0.011 0.916
N 0.558 0.739 0.915
N 0.157 0.072 0.678
N 0.294 0.113 0.670
N 0.716 0.735 0.904
V has 7 or 8 Se at 2.46–2.68 Å; N–N contacts of 1.10 Å; Se–Se contacts of 2.30–2.55 Å.
By those neighbours, the V polyhedra share corners, edges and faces with one another and form chains; no two Xe share an anion. All the bonds between cations and anions together form isolated groups and chains.

A calculation below may use another cell or other axes, or relax the structure again.

## Magnetism of VXe2Se3N, polymorph S155

These runs look for the magnetic ground state. They fix a Hubbard U, try several fillings of the open shells, and go on to compare spin orders where there are any to compare.

Starting structure, polymorph S155, from a relaxation in r²SCAN+rVV10 that didn't meet its tolerances
atoms  volume (Å³ an atom)
56     33.894

Our DFT code, linear response in r²SCAN+U, polymorph S155, in a first state, with U in = V 4.0 eV, cell repeated 1×1×1
Crystal: 56 atoms, lattice volume = 1898.081 Å³
V (atom 8 and its equivalents): n₀ = 3.7015, χ₀ = -0.6273 eV⁻¹, χ = -0.1531 eV⁻¹, U = 4.936 eV
V (atom 9 and its equivalents): n₀ = 3.6381, χ₀ = -0.5147 eV⁻¹, χ = -0.1535 eV⁻¹, U = 4.567 eV
V (atom 10 and its equivalents): n₀ = 3.6932, χ₀ = -0.6363 eV⁻¹, χ = -0.1533 eV⁻¹, U = 4.947 eV
V (atom 11 and its equivalents): n₀ = 3.7001, χ₀ = -0.6298 eV⁻¹, χ = -0.1532 eV⁻¹, U = 4.937 eV
V (atom 12 and its equivalents): n₀ = 3.6399, χ₀ = -0.4998 eV⁻¹, χ = -0.1532 eV⁻¹, U = 4.520 eV
V (atom 13 and its equivalents): n₀ = 3.6922, χ₀ = -0.6315 eV⁻¹, χ = -0.1533 eV⁻¹, U = 4.937 eV
V (atom 14 and its equivalents): n₀ = 3.6388, χ₀ = -0.5088 eV⁻¹, χ = -0.1533 eV⁻¹, U = 4.554 eV
V (atom 15 and its equivalents): n₀ = 3.6408, χ₀ = -0.4996 eV⁻¹, χ = -0.1532 eV⁻¹, U = 4.520 eV

Our DFT code, linear response in r²SCAN+U, polymorph S155, in the lowest state of the search below, with U in = V 4.74 eV, cell repeated 1×1×1
Crystal: 56 atoms, lattice volume = 1898.081 Å³
V (atom 8 and its equivalents): n₀ = 3.6811, χ₀ = -0.5511 eV⁻¹, χ = -0.1493 eV⁻¹, U = 4.879 eV
V (atom 9 and its equivalents): n₀ = 3.6134, χ₀ = -0.4569 eV⁻¹, χ = -0.1506 eV⁻¹, U = 4.450 eV
V (atom 10 and its equivalents): n₀ = 3.6653, χ₀ = -0.5400 eV⁻¹, χ = -0.1488 eV⁻¹, U = 4.865 eV
V (atom 11 and its equivalents): n₀ = 3.6806, χ₀ = -0.5545 eV⁻¹, χ = -0.1495 eV⁻¹, U = 4.882 eV
V (atom 12 and its equivalents): n₀ = 3.6151, χ₀ = -0.4547 eV⁻¹, χ = -0.1504 eV⁻¹, U = 4.447 eV
V (atom 13 and its equivalents): n₀ = 3.6650, χ₀ = -0.5371 eV⁻¹, χ = -0.1487 eV⁻¹, U = 4.861 eV
V (atom 14 and its equivalents): n₀ = 3.6150, χ₀ = -0.4551 eV⁻¹, χ = -0.1504 eV⁻¹, U = 4.448 eV
V (atom 15 and its equivalents): n₀ = 3.6142, χ₀ = -0.4559 eV⁻¹, χ = -0.1508 eV⁻¹, U = 4.433 eV



Occupation-matrix control in r²SCAN+U, polymorph S155, V with 0 electrons on seven of the cell's eight V ions, over which the whole cell's energy is shared, while the others start as they last ended: 1 of 1 starts converged (the shell has 1 high-spin filling), and the lowest 1 are listed. Heights are counted from the state that the search began with, which lies below them all
start           above lowest (eV an ion)  gap (eV)  moments (μB)
↑ none, ↓ none  0.0185                    0.00      V |m| 1.99 to 2.16 Se |m| 0.00 to 0.20

Occupation-matrix control in r²SCAN+U, polymorph S155, V with 1 electrons on one of the cell's eight V ions, over which the whole cell's energy is shared, while the others start as they last ended: 5 of 5 starts converged, and the lowest 5 end within 1 meV an ion of each other
above lowest (eV an ion)  gap (eV)  moments (μB)
0.0000                    0.00      V |m| 2.06 to 2.11 Se |m| 0.07 to 0.23

Our DFT code, U-ramping in r²SCAN+U, polymorph S155 (some columns)
ramp step   1: up U = 0.0000 eV  F+E_penalty+E_count = -244529.13513881 eV  (n_scf = 78, accepted)
ramp step   2: up U = 0.2500 eV  F+E_penalty+E_count = -244527.25613124 eV  (n_scf = 34, accepted)
ramp step   3: up U = 0.5000 eV  F+E_penalty+E_count = -244525.41204728 eV  (n_scf = 38, accepted)
ramp step   4: up U = 1.0000 eV  F+E_penalty+E_count = -244521.82323295 eV  (n_scf = 40, accepted)
ramp step   5: up U = 1.5000 eV  F+E_penalty+E_count = -244518.33730124 eV  (n_scf = 45, accepted)
ramp step   6: up U = 2.2500 eV  F+E_penalty+E_count = -244513.33857013 eV  (n_scf = 60, rejected: om_jump)
ramp step   7: up U = 1.8750 eV  F+E_penalty+E_count = -244515.79407850 eV  (n_scf = 36, accepted)
ramp step   8: up U = 2.2500 eV  F+E_penalty+E_count = -244513.33857013 eV  (n_scf = 31, accepted)
ramp step   9: up U = 3.0000 eV  F+E_penalty+E_count = -244508.65073189 eV  (n_scf = 29, accepted)
ramp step  10: up U = 3.7500 eV  F+E_penalty+E_count = -244504.30394419 eV  (n_scf = 31, rejected: om_jump)
ramp step  11: up U = 3.3750 eV  F+E_penalty+E_count = -244506.43757017 eV  (n_scf = 53, accepted)
ramp step  12: up U = 3.7500 eV  F+E_penalty+E_count = -244504.30394419 eV  (n_scf = 29, accepted)
ramp step  13: up U = 4.5000 eV  F+E_penalty+E_count = -244500.25413332 eV  (n_scf = 66, rejected: om_jump)
ramp step  14: up U = 4.1250 eV  F+E_penalty+E_count = -244502.24202735 eV  (n_scf = 51, accepted)
(the later steps, up to the full U, are left out; the next table has where the ramp ended)

The routes to the ground state at that U, polymorph S155. Each is named for its start, which the run is free to leave. The fillings tried have the nominal charge's count of electrons, or one within an electron of it. Where none of them beat the state that the search began with, an element's lowest filling is that state's
route                          E (eV)         gap (eV)  moments (μB)
lowest of all                  -244499.20998  0.0       V -2.15,+2.20,-2.16,-2.15,+2.18,-2.16,+2.19,+2.18 Se |m| 0.04 to 0.24
each element's lowest filling  -244499.01043  0.0       V +2.10,+2.09,+2.11,+2.10,+2.07,+2.11,+2.10,+2.06 Se |m| 0.07 to 0.23
Our code's search              -244499.20998  0.0       V -2.15,+2.20,-2.16,-2.15,+2.18,-2.16,+2.19,+2.18 Se |m| 0.04 to 0.24
U-ramping                      -244499.01051  0.0       V +2.10,+2.10,+2.11,+2.10,+2.08,+2.11,+2.10,+2.06 Se |m| 0.07 to 0.23

Unlike fillings after relaxation of the cell and atoms in r²SCAN+U+D4, polymorph S155. The spin orders are calculated on filling 2
state                      atoms  volume (Å³ an atom)  space group  E (eV)         gap (eV)  moments (μB)
filling 1 (stopped short)  56     37.417               P1           -244507.5994   0.0       V +2.40,+2.38,+2.36,+2.44,+2.37,+2.37,+2.37,+2.39 Se |m| 0.07 to 0.34
filling 2                  56     37.198               P1           -244507.67772  0.0       V +2.46,+2.40,+2.37,+2.50,+2.40,+2.38,+2.39,+2.42 Se |m| 0.05 to 0.38

The primitive cell to which the supercells and wavevectors below refer, and its spins, polymorph S155
a =   7.0011  -0.0743  -0.0048  (Å; length 7.002)
b =   1.4517  11.4603   0.0499  (Å; length 11.552)
c =   1.7423   4.9610  25.9486  (Å; length 26.476)
element  fractional position   moment (μB)
V        0.3002 0.5286 0.3568  +2.46
V        0.6112 0.3693 0.2426  +2.40
V        0.7944 0.5320 0.3557  +2.37
V        0.0159 0.8025 0.2497  +2.50
V        0.2046 0.9698 0.3609  +2.40
V        0.5139 0.8118 0.2495  +2.38
V        0.7001 0.9706 0.3606  +2.39
V        0.1131 0.3614 0.2436  +2.42

Collinear spin orders in r²SCAN+U, polymorph S155: the lowest 14 of 30, each against parallel spins in its own supercell (rows of the matrix on the primitive cell)
supercell    spins             above parallel (meV a primitive cell)  gap (eV)
101/010/002  dduduuuduududddu  -178.187                               0.00
101/010/002  ddduuuuduuuddddu  -162.414                               0.00
110/020/001  udddduuuduuuuddd  -160.406                               0.00
101/011/002  dduuuudduudddduu  -154.756                               0.00
110/020/001  uuuuuudddddddduu  -139.862                               0.00
110/020/001  udduudduduudduud  -133.898                               0.00
100/010/001  uuuddddu          -128.445                               0.00
101/010/002  duudduududduuddu  -119.594                               0.00
101/010/002  uuuduuuddddudddu  -116.143                               0.00
110/020/001  uudddduddduuuudu  -110.692                               0.00
110/020/001  duuududuudddudud  -104.911                               0.00
101/010/002  dudududuudududud  -47.809                                0.00
110/020/001  dududuududududdu  -44.782                                0.00
110/020/001  dduudduuuudduudd  -37.322                                0.00

The order that is called the lowest from here on, polymorph S155
dduduuuduududddu in 101/010/002

Orders of polymorph S155 that are left out of that ranking and of the fit
supercell    spins             above parallel (meV a primitive cell)  why
100/010/001  uduudddd          118.535                                A shell's filling changed, in it or in its cell's parallel start.
100/020/001  uduududddudduduu  77.171                                 A shell's filling changed, in it or in its cell's parallel start.

Heisenberg fit, E = −Σ J s·s′ over pairs of unit spins within 13.5 Å, polymorph S155: 30 orders, rms energy 163.008 meV, rms miss of an order that is left out 38.866 meV
pair  distance (Å)  pairs a cell  J (meV)         error (meV)
V–V   3.46–3.54     8             16.691          1.224
V–V   4.11–4.26     12            6.655           0.954
V–V   4.95–5.12     6             -6.272          1.288
V–V   5.89–6.07     3             2.260           2.769
V–V   6.12–6.32     9             -2.674          1.193
V–V   6.43–6.62     17            -1.135          0.870
V–V   6.71–6.80     3             -3.639          2.405
V–V   7.00–7.00     8             -14.785         0.623
V–V   7.97–8.12     4             not determined
V–V   8.26–8.39     6             not determined
V–V   8.47–8.61     8             not determined
V–V   8.69–8.85     6             not determined
V–V   9.21–9.33     2             not determined
V–V   9.45–9.64     18            not determined
V–V   9.73–9.92     5             not determined
V–V   9.94–10.07    5             not determined
V–V   10.17–10.31   4             not determined
V–V   10.46–10.57   12            not determined
V–V   11.04–11.17   4             not determined
V–V   11.35–11.53   6             not determined
V–V   11.55–11.72   22            not determined
V–V   11.76–11.93   10            not determined
V–V   12.00–12.07   6             not determined
V–V   12.35–12.55   8             not determined
V–V   12.78–12.91   20            not determined
V–V   13.47–13.50   2             not determined

Classical Monte Carlo on the fitted couplings, without anisotropy, polymorph S155. Those that aren't determined keep the damped fit's own values. The order parameter m is the root of the spins' share in their strongest wavevector, and the other columns are the largest cell's. χ is from the net moment's mean square with nothing subtracted, so in a cell with a net moment it grows with the cell
T (K)  m, 384 spins  m, 960 spins  m, 3584 spins  C (k_B a spin)  χ (μB/T a spin)  net moment / saturation  wavevector
13.1   0.709         0.722         0.587          1.03            0.00368          0.003                    0.429 0.375 0.25
17.3   0.779         0.914         0.525          0.86            0.0042           0.004                    0.429 0.375 0.25
21.4   0.784         0.780         0.521          1.21            0.0036           0.004                    0.429 0.375 0.5
28.4   0.745         0.715         0.542          0.95            0.00391          0.004                    0.429 0.375 0.25
37.7   0.679         0.716         0.609          1.04            0.00426          0.005                    0.429 0.375 0
50     0.709         0.662         0.496          0.98            0.00404          0.006                    0.429 0.375 0.25
61.9   0.705         0.639         0.460          1.33            0.00483          0.007                    0.429 0.375 0.25
77     0.587         0.582         0.401          1.31            0.00447          0.008                    0.429 0.375 0.5
102    0.417         0.393         0.214          1.35            0.0055           0.010                    0.429 0.25 0.5
135    0.309         0.233         0.132          1.11            0.00632          0.013                    0.429 0.375 0
167    0.288         0.199         0.112          0.50            0.00545          0.013                    0.429 0.25 0.25

Peaks in that Monte Carlo, polymorph S155
spins  peak of m's variance (K)  maximum of smoothed C (K)  its height (k_B a spin)
384    22.07                     94.6                       1.58
960    21.3                      102                        1.68
3584   41.24                     88.1                       1.49
peak of m's variance for 8 sets of couplings drawn from the fit's errors, each cooled through half as many temperatures, 384 spins (K): 35.43, 12.58, 19.72, 50.91, 31.86, 42.32, 19.42, 17.84
their standard deviation (K): 13.52
m at the lowest temperature (2 K), from the smallest cell to the largest: 0.720, 0.746, 0.608
the largest cell's strongest wavevector at the 26 temperatures below the peak: 0.429 0.375 0.25 at 13; 0.429 0.375 0.5 at 8; 0.429 0.375 0.75 at 4; 0.429 0.375 0 at 1
its highest m there: 0.694, too low to establish an order with one wavevector

The lowest order after its own relaxation in r²SCAN+U+D4, polymorph S155. A supercell has its own k-mesh, so this energy doesn't compare with the primitive cell's
state         atoms  volume (Å³ an atom)  space group  E (eV)         gap (eV)  moments (μB)
lowest order  112    38.894               P1           -489024.38931  0.539     V |m| 2.51 to 2.62 Se |m| 0.00 to 0.18



Our DFT code, the lowest of the runs with spin–orbit coupling, polymorph S155. Fully relativistic potentials give this energy a zero of its own.
r²SCAN+U gives a shell that isn't half full too little orbital moment, in an f shell by several times, so its orbital and total moments here are unreliable
Magnetization: |M| = 0.0000 μB,  M = (+0.0000, -0.0000, -0.0000) μB
E sigma→0 (E₀):  -488874.508011 eV
--- Hubbard shell moments (per corrected site; Tr N in electrons; μ in μ_B) ---
  shell 0 (V): Tr N=3.5432  μ_S=(-2.1020, -2.1031, +0.0001)  μ_L=(+0.0176, +0.0263, +0.0056)  μ=(-2.0844, -2.0769, +0.0057)
  shell 1 (V): Tr N=3.4859  μ_S=(-2.0096, -2.0092, -0.0006)  μ_L=(+0.0197, +0.0161, -0.0072)  μ=(-1.9899, -1.9931, -0.0077)
  shell 2 (V): Tr N=3.4864  μ_S=(+2.0118, +2.0111, +0.0008)  μ_L=(-0.0207, -0.0162, +0.0075)  μ=(+1.9911, +1.9950, +0.0082)
  shell 3 (V): Tr N=3.4892  μ_S=(-2.0098, -2.0092, -0.0007)  μ_L=(+0.0209, +0.0159, -0.0073)  μ=(-1.9889, -1.9933, -0.0080)
  shell 4 (V): Tr N=3.4885  μ_S=(+2.0085, +2.0081, +0.0006)  μ_L=(-0.0196, -0.0160, +0.0070)  μ=(+1.9889, +1.9921, +0.0076)
  (the other shells' lines are left out)

Our DFT code, high-frequency dielectric tensor by linear response in HSE06, polymorph S155, and the hybrid's share of exact exchange
  4.606   -0.044    0.139
 -0.044    3.993    0.020
  0.139    0.020    2.521
3 / trace = 3 / 11.119 = 0.27
Our DFT code warned that the k-mesh looks too coarse for this response.

### Limits

An order is the lowest only among the collinear ones that were tried, and on the one state of the open shells that they started from. Any temperature is for classical spins with fitted couplings. For an open f shell that isn't half filled, those leave out the shell's large anisotropy, and the temperature is no prediction.

## Charges and bonding of VXe2Se3N in polymorph S155

It is one ordered structure, in space group P1.

Bader's analysis divides space at the surfaces across which the electron density has no gradient, so that each nucleus has a basin. The basins were found in the density of all electrons, rebuilt from the projector-augmented waves, with the weights of Yu and Trinkle in critic2. The smooth valence density was then added up in them, since a grid can't resolve the cusps at the nuclei.

The cell has 56 atoms, and these vectors in Å, which fix the axes x, y and z and all fractional coordinates: a₁ = (6.8737, 0.0365, 0.0009); a₂ = (1.6037, 11.1724, 0.0350); a₃ = (1.8080, 4.8224, 24.7503). The density is that of r²SCAN+rVV10 in VASP at 600 eV, on a 4×2×1 mesh of k-points, and is tabulated on a grid of 100×162×384 points. A Hubbard U − J of 1.5 eV on the d shell of V is added, as calculated in VASP for this composition, chosen within the range tried to match HSE06's moment, and the structure is kept as it was relaxed, without a U and with the relaxation's own spins. That relaxation ended with no gap. The spins are in the lowest collinear order that was found for a cell of 56 atoms, with opposed sublattices.

```
       N       E                     dE             d eps       ncg     rms          rms(c)
DAV:   1     0.546072928728E+04    0.54607E+04   -0.17247E+05  7170   0.152E+03
DAV:   2     0.512198760844E+03   -0.49485E+04   -0.46640E+04 10605   0.829E+02
DAV:   3    -0.853253146189E+03   -0.13655E+04   -0.13059E+04 12105   0.501E+02
DAV:   4    -0.106083511131E+04   -0.20758E+03   -0.20223E+03 12540   0.208E+02
DAV:   5    -0.108377251182E+04   -0.22937E+02   -0.22279E+02 12615   0.796E+01
DAV:   6    -0.108776533486E+04   -0.39928E+01   -0.38632E+01 12735   0.247E+01    0.573E+01
DAV:   7    -0.916355640247E+03    0.17141E+03   -0.17995E+02 11715   0.777E+01    0.204E+01
DAV:   8    -0.920112280578E+03   -0.37566E+01   -0.36785E+01 11895   0.283E+01    0.186E+01
DAV:   9    -0.921135191158E+03   -0.10229E+01   -0.89495E+00 12480   0.132E+01    0.138E+01
DAV:  10    -0.921966216910E+03   -0.83103E+00   -0.10888E+01 12405   0.158E+01    0.108E+01
DAV:  11    -0.921764763894E+03    0.20145E+00   -0.19149E+00 12405   0.910E+00    0.588E+00
DAV:  12    -0.922027422404E+03   -0.26266E+00   -0.89266E-01 12360   0.470E+00    0.440E+00
DAV:  13    -0.922098255263E+03   -0.70833E-01   -0.33382E-01 12240   0.465E+00    0.216E+00
DAV:  14    -0.922161261716E+03   -0.63006E-01   -0.20858E-01 12360   0.253E+00    0.146E+00
DAV:  15    -0.922186673200E+03   -0.25411E-01   -0.62733E-02 12600   0.154E+00    0.906E-01
DAV:  16    -0.922202781116E+03   -0.16108E-01   -0.34761E-02 12450   0.930E-01    0.625E-01
DAV:  17    -0.922206690124E+03   -0.39090E-02   -0.13362E-02 12360   0.875E-01    0.353E-01
DAV:  18    -0.922206855791E+03   -0.16567E-03   -0.69538E-03 12420   0.473E-01    0.213E-01
DAV:  19    -0.922206503190E+03    0.35260E-03   -0.40007E-03 12645   0.319E-01    0.160E-01
DAV:  20    -0.922206172820E+03    0.33037E-03   -0.92928E-04 12120   0.196E-01    0.984E-02
DAV:  21    -0.922205724708E+03    0.44811E-03   -0.82934E-04 11685   0.181E-01    0.588E-02
DAV:  22    -0.922205607763E+03    0.11694E-03   -0.71946E-04 11175   0.983E-02    0.447E-02
DAV:  23    -0.922205384982E+03    0.22278E-03   -0.18322E-04  8715   0.117E-01    0.338E-02
DAV:  24    -0.922205234921E+03    0.15006E-03   -0.41055E-04  9990   0.101E-01    0.243E-02
DAV:  25    -0.922205188951E+03    0.45970E-04   -0.28069E-04  9120   0.691E-02    0.169E-02
DAV:  26    -0.922205156893E+03    0.32058E-04   -0.79697E-05  6810   0.572E-02    0.105E-02
DAV:  27    -0.922205151125E+03    0.57677E-05   -0.14633E-04  7590   0.469E-02
   1 F= -.92220515E+03 E0= -.92217556E+03  d E =-.591824E-01  mag=    -0.0164
```

This is critic2's table, with the atoms in order of atomic number. Volumes are in bohr³, each of 0.14818 Å³. The last column has the valence electrons in each basin, and the columns cp, ncp and mult, which label the sites, aren't used. Nor are Pop and Lap, the sums of the whole density and its Laplacian, which the cusps spoil.

```
* Integrated atomic properties
# Integrable properties 1 to 4
# Id   cp   ncp   Name  Z   mult     Volume            Pop             Lap          electrons
  1    1    1      N    7   --   1.55152275E+02  7.04296525E+00 -1.32806833E-01  5.05350830E+00
  2    2    2      N    7   --   1.50227046E+02  6.99095016E+00  1.14980459E-01  5.00587055E+00
  3    3    3      N    7   --   1.52075189E+02  6.99948530E+00 -1.07710541E-01  5.01941249E+00
  4    4    4      N    7   --   1.57630768E+02  6.96631421E+00 -1.45348433E-01  4.97015463E+00
  5    5    5      N    7   --   1.44134216E+02  6.99639708E+00  1.99997596E-01  5.00471170E+00
  6    6    6      N    7   --   1.49849383E+02  7.01644310E+00  1.78314797E-01  5.03050080E+00
  7    7    7      N    7   --   1.44833269E+02  6.97812304E+00  1.12921730E-01  4.99888571E+00
  8    8    8      N    7   --   1.52772735E+02  7.02454467E+00  1.00260581E-01  5.01900328E+00
  9    9    9      V    23  --   6.47681755E+01  2.11463540E+01  3.17741023E-01  1.15853001E+01
  10   10   10     V    23  --   7.11155140E+01  2.06328082E+01  1.84239455E-01  1.16005192E+01
  11   11   11     V    23  --   6.54440811E+01  2.14746647E+01  4.47605719E-01  1.15814597E+01
  12   12   12     V    23  --   6.47644376E+01  2.33030769E+01  2.38600430E-03  1.15842193E+01
  13   13   13     V    23  --   7.05462218E+01  2.10669302E+01 -1.46442092E-01  1.15953048E+01
  14   14   14     V    23  --   6.54714298E+01  2.12868563E+01  1.19110294E-01  1.15814463E+01
  15   15   15     V    23  --   7.10642297E+01  2.12605586E+01 -2.41155320E-01  1.15989519E+01
  16   16   16     V    23  --   7.04447996E+01  2.09122267E+01  1.28815745E-01  1.15949251E+01
  17   17   17     Se   34  --   1.87826439E+02  3.28119126E+01  2.15719600E-01  6.29795885E+00
  18   18   18     Se   34  --   1.50539983E+02  3.34352068E+01  3.06077534E-02  6.73189300E+00
  19   19   19     Se   34  --   1.90222048E+02  3.28463339E+01 -9.70516272E-01  6.30497112E+00
  20   20   20     Se   34  --   1.59517195E+02  3.49399006E+01  2.94537880E-01  6.67440318E+00
  21   21   21     Se   34  --   2.05358197E+02  3.32022936E+01  2.78371971E-01  6.34231725E+00
  22   22   22     Se   34  --   1.98662174E+02  3.30121111E+01 -1.00983647E+00  6.42022994E+00
  23   23   23     Se   34  --   1.87501769E+02  3.28455976E+01 -3.67811350E-01  6.30540436E+00
  24   24   24     Se   34  --   1.49530713E+02  3.31917849E+01  1.27301132E-01  6.73826412E+00
  25   25   25     Se   34  --   1.87574433E+02  3.39503783E+01 -3.38451813E-01  6.29947343E+00
  26   26   26     Se   34  --   1.50615734E+02  3.42059001E+01  1.00038348E+00  6.73058908E+00
  27   27   27     Se   34  --   2.28531717E+02  3.37102335E+01  1.67959650E+00  6.29695355E+00
  28   28   28     Se   34  --   2.25023552E+02  3.42993071E+01  2.50551130E+00  6.34415449E+00
  29   29   29     Se   34  --   1.97172439E+02  3.28610960E+01  2.82866356E-01  6.37158479E+00
  30   30   30     Se   34  --   1.51530230E+02  3.86380773E+01  1.73710770E-01  6.53615702E+00
  31   31   31     Se   34  --   2.02084954E+02  3.31893674E+01  3.43760430E-01  6.31006969E+00
  32   32   32     Se   34  --   1.49331776E+02  3.48126874E+01 -1.73311708E+00  6.73901181E+00
  33   33   33     Se   34  --   2.14375652E+02  3.30925997E+01 -3.31236707E-03  6.61284241E+00
  34   34   34     Se   34  --   1.96698857E+02  3.31593516E+01 -3.88210085E-01  6.29199178E+00
  35   35   35     Se   34  --   1.98947032E+02  3.34280002E+01  8.77305262E-02  6.30798660E+00
  36   36   36     Se   34  --   1.60039618E+02  3.34658132E+01 -5.31839437E-01  6.67903686E+00
  37   37   37     Se   34  --   1.90810271E+02  3.33535200E+01  5.04906659E-01  6.36951085E+00
  38   38   38     Se   34  --   1.52323352E+02  3.31139696E+01 -5.09926322E-01  6.53974257E+00
  39   39   39     Se   34  --   1.98590096E+02  3.43245975E+01 -3.57460803E-01  6.42358759E+00
  40   40   40     Se   34  --   2.17806428E+02  3.58786186E+01  1.12678185E+00  6.61680960E+00
  41   41   41     Xe   54  --   4.17475903E+02  6.42618163E+01 -7.01880458E-01  7.99371639E+00
  42   42   42     Xe   54  --   4.41760145E+02  5.18117162E+01 -6.57643942E-01  7.99869290E+00
  43   43   43     Xe   54  --   4.10754530E+02  5.30901991E+01 -2.37015529E+00  7.99183016E+00
  44   44   44     Xe   54  --   4.14202347E+02  5.33422899E+01  1.31635776E+00  7.99080526E+00
  45   45   45     Xe   54  --   4.14673250E+02  5.32912521E+01 -4.20591294E-01  7.99302019E+00
  46   46   46     Xe   54  --   3.94304720E+02  5.30520974E+01  7.67105493E-03  7.99172098E+00
  47   47   47     Xe   54  --   4.01161620E+02  5.25990710E+01  2.86799859E-01  7.99073996E+00
  48   48   48     Xe   54  --   4.09490287E+02  5.19031900E+01 -1.46938955E-01  7.98623716E+00
  49   49   49     Xe   54  --   4.25611438E+02  5.18742765E+01  3.72869355E-01  7.99597962E+00
  50   50   50     Xe   54  --   4.21116637E+02  5.29093345E+01 -7.74941519E-01  7.99323275E+00
  51   51   51     Xe   54  --   3.94305807E+02  5.28983732E+01  7.99523735E-01  7.99465803E+00
  52   52   52     Xe   54  --   4.35038006E+02  5.28859914E+01 -6.73519073E-02  7.99652435E+00
  53   53   53     Xe   54  --   4.12789590E+02  5.19160499E+01 -6.91908360E-01  7.99578840E+00
  54   54   54     Xe   54  --   3.92464119E+02  5.23883865E+01 -1.66239892E-01  7.99454070E+00
  55   55   55     Xe   54  --   4.02097677E+02  5.20814384E+01 -2.63154520E-01  7.99181471E+00
  56   56   56     Xe   54  --   4.20738584E+02  5.22193132E+01 -9.66300170E-02  7.99158027E+00
------------------------------------------------------------------------------------------------
  Sum                            1.28088931E+04  1.89139215E+03 -2.36565073E-11  4.16000000E+02
```

critic2 took 21.5 s, reading the grids included, with 16 threads (AMD EPYC).

The basins hold 416.000 of the cell's 416 valence electrons, and fill 1898.08 of its 1898.08 Å³. An atom's charge is the valence count that the calculation gives it, less the electrons N in its basin. Its radius is that of a sphere of the basin's volume.

The moments are sums of VASP's spin density in soft-edged spheres round the atoms, as large as can be without overlapping (radii V 1.12 Å, Se 1.04 Å). They miss the spin between the spheres, so they can lie below VASP's projected moments.

| Site | Atoms | Fractional position | Valence | N | Charge (e) | Volume (Å³) | Radius (Å) | Moment in a sphere (μB) |
| --- | --- | --- | --- | --- | --- | --- | --- | --- |
| V1 | 1 | 0.282 0.531 0.363 | 13 | 11.585 | +1.415 | 9.60 | 1.32 | +1.33 |
| V2 | 1 | 0.595 0.362 0.247 | 13 | 11.601 | +1.399 | 10.54 | 1.36 | +1.53 |
| V3 | 1 | 0.797 0.531 0.363 | 13 | 11.582 | +1.418 | 9.70 | 1.32 | +1.32 |
| V4 | 1 | 0.010 0.804 0.242 | 13 | 11.584 | +1.416 | 9.60 | 1.32 | -1.34 |
| V5 | 1 | 0.155 0.975 0.359 | 13 | 11.595 | +1.405 | 10.45 | 1.36 | -1.50 |
| V6 | 1 | 0.499 0.805 0.242 | 13 | 11.581 | +1.419 | 9.70 | 1.32 | -1.32 |
| V7 | 1 | 0.698 0.974 0.359 | 13 | 11.599 | +1.401 | 10.53 | 1.36 | -1.52 |
| V8 | 1 | 0.140 0.361 0.246 | 13 | 11.595 | +1.405 | 10.44 | 1.36 | +1.49 |
| Se1 | 1 | 0.292 0.732 0.179 | 6 | 6.298 | -0.298 | 27.83 | 1.88 | +0.07 |
| Se2 | 1 | 0.744 0.770 0.320 | 6 | 6.732 | -0.732 | 22.31 | 1.75 | +0.01 |
| Se3 | 1 | 0.505 0.603 0.424 | 6 | 6.305 | -0.305 | 28.19 | 1.89 | -0.08 |
| Se4 | 1 | 0.939 0.008 0.279 | 6 | 6.674 | -0.674 | 23.64 | 1.78 | +0.13 |
| Se5 | 1 | 0.236 0.940 0.182 | 6 | 6.342 | -0.342 | 30.43 | 1.94 | +0.08 |
| Se6 | 1 | 0.434 0.878 0.424 | 6 | 6.420 | -0.420 | 29.44 | 1.92 | +0.08 |
| Se7 | 1 | 0.788 0.733 0.181 | 6 | 6.305 | -0.305 | 27.78 | 1.88 | +0.08 |
| Se8 | 1 | 0.236 0.770 0.321 | 6 | 6.738 | -0.738 | 22.16 | 1.74 | +0.02 |
| Se9 | 1 | 0.004 0.604 0.427 | 6 | 6.300 | -0.300 | 27.80 | 1.88 | -0.07 |
| Se10 | 1 | 0.550 0.566 0.286 | 6 | 6.731 | -0.731 | 22.32 | 1.75 | -0.02 |
| Se11 | 1 | 0.736 0.938 0.183 | 6 | 6.297 | -0.297 | 33.86 | 2.01 | +0.09 |
| Se12 | 1 | 0.056 0.396 0.424 | 6 | 6.344 | -0.344 | 33.35 | 2.00 | -0.08 |
| Se13 | 1 | 0.412 0.206 0.217 | 6 | 6.372 | -0.372 | 29.22 | 1.91 | -0.09 |
| Se14 | 1 | 0.858 0.333 0.320 | 6 | 6.536 | -0.536 | 22.45 | 1.75 | -0.09 |
| Se15 | 1 | 0.388 0.095 0.397 | 6 | 6.310 | -0.310 | 29.95 | 1.93 | +0.10 |
| Se16 | 1 | 0.058 0.566 0.284 | 6 | 6.739 | -0.739 | 22.13 | 1.74 | -0.02 |
| Se17 | 1 | 0.362 0.460 0.176 | 6 | 6.613 | -0.613 | 31.77 | 1.96 | -0.09 |
| Se18 | 1 | 0.558 0.399 0.422 | 6 | 6.292 | -0.292 | 29.15 | 1.91 | -0.09 |
| Se19 | 1 | 0.905 0.241 0.208 | 6 | 6.308 | -0.308 | 29.48 | 1.92 | -0.10 |
| Se20 | 1 | 0.355 0.328 0.326 | 6 | 6.679 | -0.679 | 23.72 | 1.78 | -0.13 |
| Se21 | 1 | 0.883 0.131 0.387 | 6 | 6.370 | -0.370 | 28.28 | 1.89 | +0.09 |
| Se22 | 1 | 0.437 0.004 0.285 | 6 | 6.540 | -0.540 | 22.57 | 1.75 | +0.09 |
| Se23 | 1 | 0.862 0.457 0.181 | 6 | 6.424 | -0.424 | 29.43 | 1.92 | -0.08 |
| Se24 | 1 | 0.931 0.878 0.430 | 6 | 6.617 | -0.617 | 32.28 | 1.98 | +0.09 |
| Xe1 | 1 | 0.252 0.419 0.570 | 8 | 7.994 | +0.006 | 61.86 | 2.45 | 0.00 |
| Xe2 | 1 | 0.203 0.243 0.061 | 8 | 7.999 | +0.001 | 65.46 | 2.50 | 0.00 |
| Xe3 | 1 | 0.188 0.878 0.572 | 8 | 7.992 | +0.008 | 60.87 | 2.44 | 0.00 |
| Xe4 | 1 | 0.182 0.272 0.791 | 8 | 7.991 | +0.009 | 61.38 | 2.45 | 0.00 |
| Xe5 | 1 | 0.679 0.521 0.802 | 8 | 7.993 | +0.007 | 61.45 | 2.45 | 0.00 |
| Xe6 | 1 | 0.100 0.688 0.039 | 8 | 7.992 | +0.008 | 58.43 | 2.41 | 0.00 |
| Xe7 | 1 | 0.698 0.041 0.815 | 8 | 7.991 | +0.009 | 59.45 | 2.42 | 0.00 |
| Xe8 | 1 | 0.212 0.811 0.795 | 8 | 7.986 | +0.014 | 60.68 | 2.44 | 0.00 |
| Xe9 | 1 | 0.657 0.108 0.541 | 8 | 7.996 | +0.004 | 63.07 | 2.47 | 0.00 |
| Xe10 | 1 | 0.553 0.906 0.034 | 8 | 7.993 | +0.007 | 62.40 | 2.46 | 0.00 |
| Xe11 | 1 | 0.716 0.655 0.565 | 8 | 7.995 | +0.005 | 58.43 | 2.41 | 0.00 |
| Xe12 | 1 | 0.729 0.228 0.939 | 8 | 7.997 | +0.003 | 64.47 | 2.49 | 0.00 |
| Xe13 | 1 | 0.173 0.486 0.912 | 8 | 7.996 | +0.004 | 61.17 | 2.44 | 0.00 |
| Xe14 | 1 | 0.653 0.482 0.035 | 8 | 7.995 | +0.005 | 58.16 | 2.40 | 0.00 |
| Xe15 | 1 | 0.715 0.852 0.688 | 8 | 7.992 | +0.008 | 59.58 | 2.42 | 0.00 |
| Xe16 | 1 | 0.725 0.315 0.674 | 8 | 7.992 | +0.008 | 62.35 | 2.46 | 0.00 |
| N1 | 1 | 0.108 0.955 0.921 | 5 | 5.053 | -0.053 | 22.99 | 1.76 | 0.00 |
| N2 | 1 | 0.288 0.601 0.689 | 5 | 5.006 | -0.006 | 22.26 | 1.75 | 0.00 |
| N3 | 1 | 0.138 0.577 0.691 | 5 | 5.019 | -0.019 | 22.54 | 1.75 | 0.00 |
| N4 | 1 | 0.229 0.011 0.916 | 5 | 4.970 | +0.030 | 23.36 | 1.77 | 0.00 |
| N5 | 1 | 0.558 0.739 0.915 | 5 | 5.005 | -0.005 | 21.36 | 1.72 | 0.00 |
| N6 | 1 | 0.157 0.072 0.678 | 5 | 5.030 | -0.030 | 22.21 | 1.74 | 0.00 |
| N7 | 1 | 0.294 0.113 0.670 | 5 | 4.999 | +0.001 | 21.46 | 1.72 | 0.00 |
| N8 | 1 | 0.716 0.735 0.904 | 5 | 5.019 | -0.019 | 22.64 | 1.75 | 0.00 |

For an error bar the charges were found again in r²SCAN+U with lighter settings: 500 eV, a 2×1×1 mesh, a grid of 90×144×300 points and no rVV10.

```
* Integrated atomic properties
# Integrable properties 1 to 4
# Id   cp   ncp   Name  Z   mult     Volume            Pop             Lap          electrons
  1    1    1      N    7   --   1.54380187E+02  6.97278742E+00  3.15025461E-01  5.00989710E+00
  2    2    2      N    7   --   1.50527903E+02  7.01633801E+00  1.57421588E-01  5.02935349E+00
  3    3    3      N    7   --   1.51700200E+02  6.95215027E+00  6.33526778E-03  4.99558808E+00
  4    4    4      N    7   --   1.58232116E+02  6.97337963E+00  1.12469368E-01  5.01356622E+00
  5    5    5      N    7   --   1.44319765E+02  6.97184284E+00  1.10696570E-01  5.02373661E+00
  6    6    6      N    7   --   1.50450659E+02  7.02425119E+00 -1.92340929E-02  5.04320706E+00
  7    7    7      N    7   --   1.44699752E+02  6.97486636E+00  1.27707883E-01  4.98640183E+00
  8    8    8      N    7   --   1.52552308E+02  6.98657615E+00 -4.63723237E-01  4.99947958E+00
  9    9    9      V    23  --   6.45048228E+01  2.05741287E+01  1.64727080E-01  1.15740808E+01
  10   10   10     V    23  --   7.11241557E+01  2.15897457E+01 -4.50686792E-01  1.15986604E+01
  11   11   11     V    23  --   6.51762903E+01  2.07406636E+01 -8.08961501E-01  1.15707886E+01
  12   12   12     V    23  --   6.45060852E+01  2.08675337E+01  2.04256757E-01  1.15730013E+01
  13   13   13     V    23  --   7.05796158E+01  2.08339104E+01 -3.68790829E-01  1.15940677E+01
  14   14   14     V    23  --   6.52016510E+01  2.23171554E+01 -3.59059866E-01  1.15709898E+01
  15   15   15     V    23  --   7.10758573E+01  2.08063020E+01  8.43813459E-01  1.15983326E+01
  16   16   16     V    23  --   7.04697719E+01  2.18986139E+01 -1.12028312E+00  1.15940675E+01
  17   17   17     Se   34  --   1.87337500E+02  3.26720124E+01  1.52474855E+00  6.28738281E+00
  18   18   18     Se   34  --   1.50897458E+02  4.80477826E+01 -5.24076830E+00  6.73836445E+00
  19   19   19     Se   34  --   1.89885690E+02  3.30882082E+01  1.98354672E-01  6.29612093E+00
  20   20   20     Se   34  --   1.59610217E+02  3.33015298E+01 -8.25555891E-02  6.67378256E+00
  21   21   21     Se   34  --   2.05391623E+02  3.27101684E+01  3.23972618E-01  6.34085424E+00
  22   22   22     Se   34  --   1.98610075E+02  3.33489330E+01 -7.80772241E-01  6.42206346E+00
  23   23   23     Se   34  --   1.87168381E+02  3.27571828E+01  2.78459735E+00  6.29633136E+00
  24   24   24     Se   34  --   1.49848100E+02  3.33149911E+01  1.39951308E+00  6.74137087E+00
  25   25   25     Se   34  --   1.87168298E+02  3.49672396E+01 -1.83062724E-01  6.28913142E+00
  26   26   26     Se   34  --   1.50967227E+02  3.31157421E+01  1.17691690E+00  6.73682089E+00
  27   27   27     Se   34  --   2.28458266E+02  3.51416397E+01 -4.57987986E-01  6.29138920E+00
  28   28   28     Se   34  --   2.25138164E+02  3.56259379E+01  8.33064310E-01  6.34298356E+00
  29   29   29     Se   34  --   1.98350815E+02  3.56384529E+01 -1.71615571E-01  6.38434080E+00
  30   30   30     Se   34  --   1.51444149E+02  3.99211674E+01 -2.90318132E+00  6.53492419E+00
  31   31   31     Se   34  --   2.02822496E+02  3.35974043E+01  3.09568597E-01  6.31898202E+00
  32   32   32     Se   34  --   1.49638933E+02  3.35756095E+01  4.33156934E-01  6.74169362E+00
  33   33   33     Se   34  --   2.14299427E+02  3.33574199E+01 -1.56131262E+00  6.62366250E+00
  34   34   34     Se   34  --   1.96713889E+02  3.26736127E+01 -2.93077570E-01  6.28683415E+00
  35   35   35     Se   34  --   1.99769316E+02  3.26692186E+01  2.53592659E+00  6.31644352E+00
  36   36   36     Se   34  --   1.60121001E+02  3.99118987E+01  1.77954511E+00  6.67785267E+00
  37   37   37     Se   34  --   1.91894475E+02  3.31004034E+01 -4.60758821E-01  6.38222873E+00
  38   38   38     Se   34  --   1.52235738E+02  3.29336299E+01 -1.97917339E-02  6.53778266E+00
  39   39   39     Se   34  --   1.98543790E+02  3.28368739E+01 -1.37534538E-01  6.42549886E+00
  40   40   40     Se   34  --   2.17882321E+02  3.35124476E+01 -1.02059533E+00  6.62874070E+00
  41   41   41     Xe   54  --   4.16864696E+02  5.24107767E+01  2.43744551E-01  7.99465559E+00
  42   42   42     Xe   54  --   4.41019010E+02  5.17483053E+01  2.05154839E+00  8.00086220E+00
  43   43   43     Xe   54  --   4.10845463E+02  5.15697156E+01 -5.00141391E-01  7.99422705E+00
  44   44   44     Xe   54  --   4.14554025E+02  5.22781609E+01  9.39053125E-01  7.99156030E+00
  45   45   45     Xe   54  --   4.14874540E+02  5.24261366E+01 -6.74023780E-01  7.99344636E+00
  46   46   46     Xe   54  --   3.94197451E+02  5.48748854E+01 -1.36611107E+00  7.99272400E+00
  47   47   47     Xe   54  --   4.01192784E+02  5.19240101E+01  9.58474065E-02  7.99094729E+00
  48   48   48     Xe   54  --   4.09805938E+02  5.20586333E+01 -5.75289520E-01  7.98653688E+00
  49   49   49     Xe   54  --   4.24692058E+02  5.11719974E+01  6.99754750E-02  7.99764554E+00
  50   50   50     Xe   54  --   4.20585639E+02  5.17842990E+01  1.00820816E+00  7.99405089E+00
  51   51   51     Xe   54  --   3.94034436E+02  5.01340871E+01 -5.96863962E-02  7.99537268E+00
  52   52   52     Xe   54  --   4.35364069E+02  5.09176450E+01  1.67012518E-01  7.99857902E+00
  53   53   53     Xe   54  --   4.12413848E+02  5.23345467E+01 -5.98878604E-01  7.99652343E+00
  54   54   54     Xe   54  --   3.92400844E+02  5.07433272E+01 -8.47723138E-02  7.99679720E+00
  55   55   55     Xe   54  --   4.01581185E+02  5.03554732E+01  7.61657643E-01  7.99216678E+00
  56   56   56     Xe   54  --   4.20768613E+02  5.24700258E+01  8.37914444E-02  7.99310370E+00
------------------------------------------------------------------------------------------------
  Sum                            1.28088931E+04  1.88652178E+03 -1.92216659E-11  4.15999998E+02
```

critic2 took 15.2 s, reading the grids included, with 16 threads (Intel(R) Xeon(R) Processor).

The error bar is the size of the change in each element's mean. It covers the settings, but neither the functional nor the choice of how to divide space.

| Element | First run (e) | Lighter settings (e) | ± |
| --- | --- | --- | --- |
| V | +1.410 | +1.416 | 0.006 |
| Se | -0.470 | -0.471 | 0.001 |
| Xe | +0.007 | +0.006 | 0.001 |
| N | -0.013 | -0.013 | 0.000 |

Hirshfeld's rule divides space otherwise. It shares the density at each point among the atoms in proportion to their free, neutral densities, and usually gives smaller charges. Here it was applied to the smooth valence density of the first run.

```
* Integrated atomic properties
# Integrable properties 1 to 4
# Id   cp   ncp   Name  Z   mult     Volume            Pop             Lap          electrons
  1    1    1      N    7   --   1.61760634E+02  7.01134876E+00  4.03059541E-04  5.02165925E+00
  2    2    2      N    7   --   1.57279032E+02  7.01056972E+00  7.34011316E-03  5.02535752E+00
  3    3    3      N    7   --   1.59295762E+02  7.00545098E+00  1.92241570E-03  5.02523324E+00
  4    4    4      N    7   --   1.65218045E+02  7.02039572E+00  7.27057157E-03  5.02419503E+00
  5    5    5      N    7   --   1.50224020E+02  7.01636689E+00 -6.04724901E-03  5.02456529E+00
  6    6    6      N    7   --   1.56525248E+02  7.01260680E+00 -1.22588308E-03  5.02645246E+00
  7    7    7      N    7   --   1.52670295E+02  7.00659126E+00 -6.04270837E-04  5.02721818E+00
  8    8    8      N    7   --   1.58800901E+02  7.02725653E+00  7.54215859E-03  5.02153690E+00
  9    9    9      V    23  --   1.14185591E+02  2.25290596E+01  1.61121561E+00  1.28786513E+01
  10   10   10     V    23  --   1.29415240E+02  2.19881212E+01  1.58798261E+00  1.28728426E+01
  11   11   11     V    23  --   1.16528251E+02  2.28566886E+01  1.62352348E+00  1.28758998E+01
  12   12   12     V    23  --   1.15990025E+02  2.46862077E+01  1.58576093E+00  1.28780363E+01
  13   13   13     V    23  --   1.28563038E+02  2.24253952E+01  1.58044881E+00  1.28699803E+01
  14   14   14     V    23  --   1.15331731E+02  2.26695148E+01  1.62206189E+00  1.28765765E+01
  15   15   15     V    23  --   1.27501805E+02  2.26166726E+01  1.58289617E+00  1.28719713E+01
  16   16   16     V    23  --   1.26692121E+02  2.22712689E+01  1.58168540E+00  1.28698586E+01
  17   17   17     Se   34  --   1.79039769E+02  3.24997824E+01 -3.42036378E-01  6.00927842E+00
  18   18   18     Se   34  --   1.27565243E+02  3.27437007E+01 -8.23123870E-01  6.08145691E+00
  19   19   19     Se   34  --   1.80059324E+02  3.25231082E+01 -3.63492702E-01  6.00473472E+00
  20   20   20     Se   34  --   1.37308425E+02  3.43188132E+01 -7.04178373E-01  6.09043930E+00
  21   21   21     Se   34  --   1.97576580E+02  3.28585129E+01 -3.58624921E-01  6.02212039E+00
  22   22   22     Se   34  --   1.85880413E+02  3.26221287E+01 -4.33441951E-01  6.05315162E+00
  23   23   23     Se   34  --   1.78302706E+02  3.25215755E+01 -3.58053707E-01  6.00458312E+00
  24   24   24     Se   34  --   1.26753767E+02  3.24938537E+01 -8.20663740E-01  6.08268220E+00
  25   25   25     Se   34  --   1.79538814E+02  3.36360658E+01 -3.47220279E-01  6.00885820E+00
  26   26   26     Se   34  --   1.27647350E+02  3.35156218E+01 -8.27600672E-01  6.08114706E+00
  27   27   27     Se   34  --   2.18946026E+02  3.33901627E+01 -3.55058051E-01  5.99912340E+00
  28   28   28     Se   34  --   2.14973098E+02  3.39516094E+01 -3.70983436E-01  6.01993584E+00
  29   29   29     Se   34  --   1.80321148E+02  3.25067012E+01 -4.27733313E-01  6.04191263E+00
  30   30   30     Se   34  --   1.33004619E+02  3.81015307E+01 -6.69485882E-01  6.03135942E+00
  31   31   31     Se   34  --   1.87888810E+02  3.28827089E+01 -3.79638657E-01  6.02513389E+00
  32   32   32     Se   34  --   1.26583511E+02  3.41133772E+01 -8.24728137E-01  6.08240558E+00
  33   33   33     Se   34  --   1.93589767E+02  3.25851919E+01 -4.99318136E-01  6.13473933E+00
  34   34   34     Se   34  --   1.90225464E+02  3.28465487E+01 -3.40352681E-01  6.00152101E+00
  35   35   35     Se   34  --   1.85682307E+02  3.31234940E+01 -3.78237671E-01  6.02514413E+00
  36   36   36     Se   34  --   1.37562294E+02  3.28419943E+01 -7.06727737E-01  6.09236115E+00
  37   37   37     Se   34  --   1.74974239E+02  3.30020527E+01 -4.23334599E-01  6.04253736E+00
  38   38   38     Se   34  --   1.33536439E+02  3.25749996E+01 -6.58671989E-01  6.03243858E+00
  39   39   39     Se   34  --   1.85456473E+02  3.39335380E+01 -4.37410830E-01  6.05524684E+00
  40   40   40     Se   34  --   1.96456338E+02  3.53690105E+01 -5.07900622E-01  6.13640727E+00
  41   41   41     Xe   54  --   4.06979016E+02  6.42369261E+01 -5.42482046E-02  7.96910406E+00
  42   42   42     Xe   54  --   4.30169162E+02  5.17895942E+01 -6.32810840E-02  7.97678975E+00
  43   43   43     Xe   54  --   4.00459680E+02  5.30694252E+01 -4.26324024E-02  7.97129490E+00
  44   44   44     Xe   54  --   4.09252844E+02  5.33324582E+01 -4.10593332E-03  7.98108716E+00
  45   45   45     Xe   54  --   4.10727828E+02  5.32848472E+01 -1.16988130E-03  7.98667806E+00
  46   46   46     Xe   54  --   3.84722024E+02  5.30287235E+01 -5.19095241E-02  7.96858722E+00
  47   47   47     Xe   54  --   3.96695229E+02  5.25901604E+01 -2.39525019E-04  7.98193777E+00
  48   48   48     Xe   54  --   4.02876511E+02  5.18905663E+01 -2.49509299E-03  7.97377110E+00
  49   49   49     Xe   54  --   4.14312971E+02  5.18497994E+01 -6.43983354E-02  7.97176180E+00
  50   50   50     Xe   54  --   4.10617620E+02  5.28843973E+01 -5.22276458E-02  7.96856955E+00
  51   51   51     Xe   54  --   3.86383206E+02  5.28765127E+01 -5.50124120E-02  7.97301617E+00
  52   52   52     Xe   54  --   4.31368912E+02  5.28806591E+01 -3.98849472E-03  7.99122460E+00
  53   53   53     Xe   54  --   4.09707589E+02  5.19121486E+01  1.33822739E-03  7.99191226E+00
  54   54   54     Xe   54  --   3.84678708E+02  5.23699276E+01 -4.32633183E-02  7.97631245E+00
  55   55   55     Xe   54  --   3.98376387E+02  5.20740560E+01  1.18939428E-03  7.98450639E+00
  56   56   56     Xe   54  --   4.16710742E+02  5.22123526E+01  2.28676564E-03  7.98469348E+00
------------------------------------------------------------------------------------------------
  Sum                            1.28088931E+04  1.89139215E+03  4.63597577E-10  4.16000000E+02
```

critic2 took 20.8 s, reading the grids included, with 16 threads (AMD EPYC).

| Element | Valence | Mean N | Hirshfeld charge (e) | Bader charge (e) |
| --- | --- | --- | --- | --- |
| V | 13 | 12.874 | +0.126 | +1.410 |
| Se | 6 | 6.048 | -0.048 | -0.470 |
| Xe | 8 | 7.978 | +0.022 | +0.007 |
| N | 5 | 5.025 | -0.025 | -0.013 |

The nominal charges are oxidation states that were assumed with the composition, and not calculated, so they need not be this structure's. Against them the mean Bader charges are V +1.41 for +5 (28%), Se -0.47 for -2 (24%), Xe +0.01 for +2 (0%) and N -0.01 for -3 (0%).

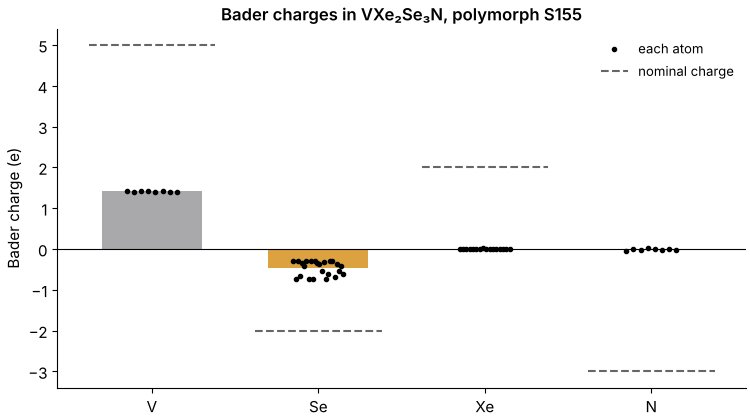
The Bader charge of each atom (dots) and each element's mean (bars), with the assumed nominal charges (dashed).

Neighbours are pairs with no third atom in the sphere that they span, and within 1.2 times either atom's nearest distance, with each distance scaled by the two covalent radii. A contact with under a fifth of the density of the densest one between the same elements is left out, as is one whose line dips twice. Along each pair's straight line the density of all electrons was interpolated, and its least value found. That lies close to the bond critical point of an unbent bond. It is low where closed shells touch, and higher where electrons are shared. Its place divides the distance into two radii.

| Pair | Distance (Å) | In the cell | Least density (e/Å³) | First radius (Å) | Second radius (Å) |
| --- | --- | --- | --- | --- | --- |
| N1–N4 | 1.098 | 1 | 4.812 | 0.55 | 0.55 |
| N2–N3 | 1.098 | 1 | 4.812 | 0.55 | 0.55 |
| N5–N8 | 1.098 | 1 | 4.812 | 0.55 | 0.55 |
| N6–N7 | 1.098 | 1 | 4.810 | 0.55 | 0.55 |
| Se18–Se3 | 2.297 | 1 | 0.706 | 1.15 | 1.15 |
| Se11–Se7 | 2.299 | 1 | 0.705 | 1.15 | 1.15 |
| Se1–Se5 | 2.339 | 1 | 0.657 | 1.17 | 1.17 |
| Se12–Se9 | 2.339 | 1 | 0.658 | 1.17 | 1.17 |
| Se15–Se6 | 2.380 | 1 | 0.610 | 1.17 | 1.21 |
| Se19–Se23 | 2.380 | 1 | 0.610 | 1.17 | 1.21 |
| Se14–Se21 | 2.540 | 1 | 0.490 | 1.30 | 1.24 |
| Se13–Se22 | 2.551 | 1 | 0.480 | 1.25 | 1.30 |
| V8–Se17 | 2.461 | 1 | 0.461 | 1.11 | 1.35 |
| V5–Se24 | 2.464 | 1 | 0.457 | 1.11 | 1.36 |
| V7–Se24 | 2.467 | 1 | 0.453 | 1.11 | 1.36 |
| V2–Se17 | 2.468 | 1 | 0.452 | 1.11 | 1.36 |
| V7–Se4 | 2.509 | 1 | 0.419 | 1.10 | 1.41 |
| V2–Se20 | 2.510 | 1 | 0.416 | 1.10 | 1.41 |
| V8–Se20 | 2.518 | 1 | 0.413 | 1.11 | 1.41 |
| V5–Se4 | 2.521 | 1 | 0.410 | 1.11 | 1.41 |
| V8–Se13 | 2.534 | 1 | 0.398 | 1.11 | 1.42 |
| V5–Se21 | 2.538 | 1 | 0.394 | 1.12 | 1.42 |
| V1–Se16 | 2.551 | 1 | 0.381 | 1.12 | 1.43 |
| V4–Se5 | 2.554 | 1 | 0.384 | 1.12 | 1.43 |
| V3–Se9 | 2.556 | 1 | 0.380 | 1.12 | 1.43 |
| V6–Se1 | 2.556 | 1 | 0.381 | 1.12 | 1.43 |
| V4–Se8 | 2.557 | 1 | 0.377 | 1.13 | 1.43 |
| V1–Se12 | 2.561 | 1 | 0.378 | 1.13 | 1.43 |
| V2–Se13 | 2.561 | 1 | 0.375 | 1.13 | 1.43 |
| V1–Se9 | 2.562 | 1 | 0.374 | 1.13 | 1.43 |
| V3–Se12 | 2.564 | 1 | 0.378 | 1.13 | 1.44 |
| V4–Se7 | 2.564 | 1 | 0.372 | 1.13 | 1.44 |
| V6–Se5 | 2.565 | 1 | 0.377 | 1.13 | 1.44 |
| V7–Se21 | 2.565 | 1 | 0.372 | 1.13 | 1.44 |
| V1–Se3 | 2.566 | 1 | 0.371 | 1.13 | 1.44 |
| V7–Se6 | 2.570 | 1 | 0.374 | 1.13 | 1.44 |
| V4–Se1 | 2.572 | 1 | 0.366 | 1.13 | 1.44 |
| V6–Se7 | 2.572 | 1 | 0.368 | 1.13 | 1.44 |
| V3–Se18 | 2.574 | 1 | 0.370 | 1.13 | 1.44 |
| V6–Se11 | 2.576 | 1 | 0.367 | 1.13 | 1.44 |
| V3–Se3 | 2.579 | 1 | 0.363 | 1.13 | 1.44 |
| V2–Se23 | 2.580 | 1 | 0.366 | 1.14 | 1.44 |
| V8–Se23 | 2.580 | 1 | 0.368 | 1.14 | 1.44 |
| V5–Se6 | 2.582 | 1 | 0.366 | 1.14 | 1.45 |
| V4–Se2 | 2.592 | 1 | 0.353 | 1.14 | 1.45 |
| V1–Se18 | 2.593 | 1 | 0.355 | 1.14 | 1.45 |
| V2–Se19 | 2.595 | 1 | 0.361 | 1.14 | 1.45 |
| V1–Se10 | 2.597 | 1 | 0.350 | 1.14 | 1.45 |
| V4–Se11 | 2.597 | 1 | 0.352 | 1.14 | 1.45 |
| V3–Se16 | 2.598 | 1 | 0.346 | 1.14 | 1.45 |
| V7–Se15 | 2.598 | 1 | 0.360 | 1.14 | 1.45 |
| V5–Se15 | 2.599 | 1 | 0.359 | 1.14 | 1.46 |
| V8–Se14 | 2.603 | 1 | 0.346 | 1.15 | 1.46 |
| V8–Se19 | 2.603 | 1 | 0.356 | 1.15 | 1.46 |
| V6–Se8 | 2.604 | 1 | 0.342 | 1.12 | 1.48 |
| V3–Se10 | 2.606 | 1 | 0.342 | 1.12 | 1.49 |
| V6–Se2 | 2.606 | 1 | 0.342 | 1.12 | 1.49 |
| V5–Se22 | 2.607 | 1 | 0.342 | 1.15 | 1.46 |
| V4–Se4 | 2.620 | 1 | 0.357 | 1.15 | 1.47 |
| V1–Se20 | 2.622 | 1 | 0.356 | 1.15 | 1.47 |
| V2–Se14 | 2.624 | 1 | 0.331 | 1.15 | 1.47 |
| V7–Se22 | 2.627 | 1 | 0.331 | 1.16 | 1.47 |
| V6–Se22 | 2.638 | 1 | 0.335 | 1.16 | 1.48 |
| V3–Se14 | 2.641 | 1 | 0.333 | 1.16 | 1.48 |
| V5–Se8 | 2.644 | 1 | 0.315 | 1.16 | 1.48 |
| V8–Se16 | 2.647 | 1 | 0.312 | 1.16 | 1.48 |
| V7–Se2 | 2.649 | 1 | 0.314 | 1.17 | 1.48 |
| V2–Se10 | 2.651 | 1 | 0.313 | 1.17 | 1.48 |
| V4–Se16 | 2.658 | 1 | 0.313 | 1.17 | 1.49 |
| V1–Se8 | 2.663 | 1 | 0.311 | 1.17 | 1.49 |
| V3–Se2 | 2.677 | 1 | 0.308 | 1.18 | 1.50 |
| V6–Se10 | 2.680 | 1 | 0.306 | 1.18 | 1.50 |
| V2–V8 | 3.132 | 1 | 0.172 | 1.57 | 1.57 |
| V5–V7 | 3.139 | 1 | 0.171 | 1.57 | 1.57 |
| V1–V3 | 3.336 | 1 | 0.136 | 1.67 | 1.67 |
| V4–V6 | 3.361 | 1 | 0.134 | 1.68 | 1.68 |
| Se17–Xe14 | 3.945 | 1 | 0.042 | 1.93 | 2.01 |
| Se9–Xe11 | 3.980 | 1 | 0.040 | 1.95 | 2.03 |
| Se18–Xe9 | 3.999 | 1 | 0.038 | 1.96 | 2.04 |
| Se1–Xe6 | 4.001 | 1 | 0.039 | 1.96 | 2.04 |
| Se6–Xe3 | 4.006 | 1 | 0.039 | 1.96 | 2.04 |
| Se23–Xe14 | 4.019 | 1 | 0.038 | 1.97 | 2.05 |
| Se21–Xe9 | 4.062 | 1 | 0.036 | 1.99 | 2.07 |
| Se5–Xe2 | 4.078 | 1 | 0.033 | 2.00 | 2.08 |
| Se12–Xe1 | 4.088 | 1 | 0.034 | 2.00 | 2.08 |
| Se19–Xe2 | 4.106 | 1 | 0.033 | 2.01 | 2.09 |
| Se3–Xe11 | 4.118 | 1 | 0.032 | 2.02 | 2.10 |
| Se24–Xe3 | 4.126 | 1 | 0.031 | 2.02 | 2.10 |
| Se7–Xe6 | 4.130 | 1 | 0.031 | 2.02 | 2.11 |
| Se24–Xe11 | 4.131 | 1 | 0.031 | 2.02 | 2.11 |
| Se9–Xe1 | 4.143 | 1 | 0.031 | 2.03 | 2.11 |
| Se11–Xe10 | 4.147 | 1 | 0.031 | 2.03 | 2.11 |
| Se7–Xe10 | 4.155 | 1 | 0.031 | 2.04 | 2.12 |
| Se1–Xe10 | 4.194 | 1 | 0.029 | 2.06 | 2.14 |
| Se18–Xe1 | 4.198 | 1 | 0.028 | 2.06 | 2.14 |
| Se13–Xe2 | 4.215 | 1 | 0.027 | 2.07 | 2.15 |
| Se17–Xe6 | 4.216 | 1 | 0.026 | 2.07 | 2.15 |
| Se15–Xe9 | 4.233 | 1 | 0.026 | 2.07 | 2.16 |
| Se5–Xe10 | 4.237 | 1 | 0.027 | 2.08 | 2.16 |
| Se3–Xe1 | 4.250 | 1 | 0.026 | 2.08 | 2.17 |
| Se6–Xe11 | 4.334 | 1 | 0.022 | 2.12 | 2.21 |
| Se24–Xe9 | 4.355 | 1 | 0.023 | 2.13 | 2.22 |
| Se23–Xe6 | 4.361 | 1 | 0.021 | 2.14 | 2.22 |
| Se17–Xe2 | 4.436 | 1 | 0.020 | 2.17 | 2.26 |
| Se23–Xe2 | 4.561 | 1 | 0.018 | 2.28 | 2.28 |
| Xe16–N6 | 3.725 | 1 | 0.029 | 2.09 | 1.64 |
| Xe10–N4 | 3.745 | 1 | 0.028 | 2.10 | 1.65 |
| Xe12–Xe14 | 4.068 | 1 | 0.040 | 2.03 | 2.03 |
| Xe4–Xe7 | 4.086 | 1 | 0.039 | 2.04 | 2.04 |
| Xe11–Xe3 | 4.117 | 1 | 0.037 | 2.06 | 2.06 |
| Xe7–Xe8 | 4.125 | 1 | 0.036 | 2.06 | 2.06 |
| Xe14–Xe6 | 4.132 | 1 | 0.036 | 2.07 | 2.07 |
| Xe12–Xe7 | 4.147 | 1 | 0.035 | 2.07 | 2.07 |
| Xe4–Xe5 | 4.153 | 1 | 0.035 | 2.08 | 2.08 |
| Xe14–Xe6 | 4.156 | 1 | 0.034 | 2.08 | 2.08 |
| Xe15–Xe7 | 4.176 | 1 | 0.033 | 2.09 | 2.09 |
| Xe10–Xe6 | 4.177 | 1 | 0.033 | 2.09 | 2.09 |
| Xe3–Xe9 | 4.183 | 1 | 0.033 | 2.09 | 2.09 |
| Xe11–Xe15 | 4.185 | 1 | 0.033 | 2.09 | 2.09 |
| Xe13–Xe2 | 4.187 | 1 | 0.033 | 2.09 | 2.09 |
| Xe1–Xe16 | 4.204 | 1 | 0.032 | 2.10 | 2.10 |
| Xe1–Xe11 | 4.205 | 1 | 0.032 | 2.10 | 2.10 |
| Xe5–Xe8 | 4.221 | 1 | 0.031 | 2.11 | 2.11 |
| Xe10–Xe6 | 4.221 | 1 | 0.031 | 2.11 | 2.11 |
| Xe10–Xe12 | 4.228 | 1 | 0.030 | 2.11 | 2.11 |
| Xe15–Xe3 | 4.229 | 1 | 0.030 | 2.11 | 2.11 |
| Xe15–Xe9 | 4.231 | 1 | 0.030 | 2.12 | 2.12 |
| Xe16–Xe7 | 4.238 | 1 | 0.030 | 2.12 | 2.12 |
| Xe11–Xe16 | 4.243 | 1 | 0.029 | 2.12 | 2.12 |
| Xe13–Xe6 | 4.247 | 1 | 0.029 | 2.12 | 2.12 |
| Xe13–Xe8 | 4.250 | 1 | 0.029 | 2.12 | 2.12 |
| Xe15–Xe8 | 4.250 | 1 | 0.029 | 2.12 | 2.12 |
| Xe15–Xe5 | 4.251 | 1 | 0.029 | 2.13 | 2.13 |
| Xe12–Xe5 | 4.266 | 1 | 0.028 | 2.13 | 2.13 |
| Xe13–Xe4 | 4.273 | 1 | 0.028 | 2.14 | 2.14 |
| Xe1–Xe9 | 4.301 | 1 | 0.027 | 2.15 | 2.15 |
| Xe13–Xe5 | 4.311 | 1 | 0.026 | 2.16 | 2.16 |
| Xe16–Xe5 | 4.318 | 1 | 0.025 | 2.16 | 2.16 |
| Xe14–Xe2 | 4.321 | 1 | 0.026 | 2.16 | 2.16 |
| Xe14–Xe2 | 4.332 | 1 | 0.025 | 2.17 | 2.17 |
| Xe10–Xe2 | 4.343 | 1 | 0.025 | 2.17 | 2.17 |
| Xe3–Xe9 | 4.353 | 1 | 0.024 | 2.18 | 2.18 |
| Xe16–Xe4 | 4.379 | 1 | 0.023 | 2.19 | 2.19 |
| Xe1–Xe11 | 4.425 | 1 | 0.021 | 2.21 | 2.21 |
| Xe15–Xe8 | 4.425 | 1 | 0.021 | 2.21 | 2.21 |
| Xe11–Xe3 | 4.428 | 1 | 0.021 | 2.21 | 2.21 |
| Xe12–Xe13 | 4.448 | 2 | 0.020 | 2.22 | 2.22 |
| Xe4–Xe7 | 4.452 | 1 | 0.020 | 2.23 | 2.23 |
| Xe1–Xe16 | 4.470 | 1 | 0.020 | 2.23 | 2.23 |
| Xe13–Xe5 | 4.482 | 1 | 0.019 | 2.24 | 2.24 |
| Xe16–Xe9 | 4.541 | 1 | 0.017 | 2.27 | 2.27 |
| Xe13–Xe14 | 4.551 | 1 | 0.017 | 2.28 | 2.28 |
| Xe12–Xe2 | 4.595 | 1 | 0.016 | 2.30 | 2.30 |

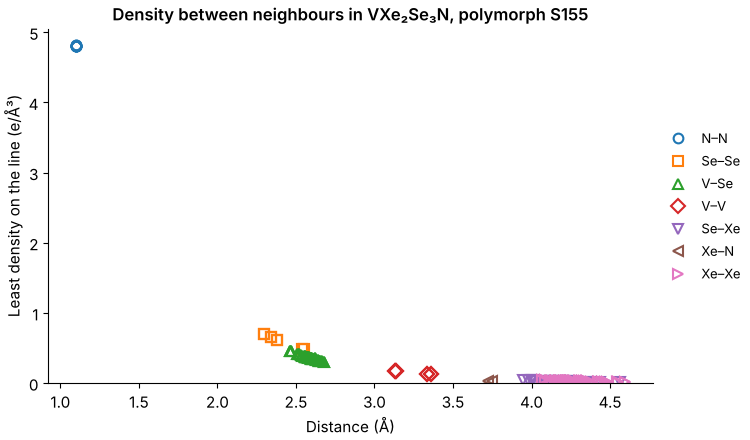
The least electron density on the straight line between each pair of neighbours, against their distance.

This is the density in e/Å³ along the densest contact of each pair of elements, against the share of the way from the first atom to the second.

| Share | N–N, 1.10 Å | Se–Se, 2.30 Å | V–Se, 2.46 Å | V–V, 3.13 Å | Se–Xe, 3.94 Å | Xe–N, 3.73 Å | Xe–Xe, 4.07 Å |
| --- | --- | --- | --- | --- | --- | --- | --- |
| 0.15 | 23.8 | 31.2 | 11.5 | 8 | 2.58 | 6.82 | 4.44 |
| 0.20 | 9.42 | 8.5 | 6.65 | 3.07 | 1.02 | 1.89 | 1.41 |
| 0.25 | 6.04 | 2.78 | 3.14 | 1.09 | 0.549 | 0.95 | 0.731 |
| 0.30 | 5.24 | 1.39 | 1.45 | 0.442 | 0.288 | 0.532 | 0.379 |
| 0.35 | 5.03 | 0.983 | 0.755 | 0.25 | 0.148 | 0.285 | 0.189 |
| 0.40 | 4.92 | 0.815 | 0.512 | 0.193 | 0.0779 | 0.149 | 0.0941 |
| 0.45 | 4.84 | 0.732 | 0.461 | 0.177 | 0.048 | 0.0771 | 0.0519 |
| 0.50 | 4.81 | 0.706 | 0.496 | 0.172 | 0.0428 | 0.0425 | 0.0401 |
| 0.55 | 4.84 | 0.736 | 0.585 | 0.176 | 0.0605 | 0.0298 | 0.0517 |
| 0.60 | 4.91 | 0.822 | 0.727 | 0.191 | 0.111 | 0.0338 | 0.0937 |
| 0.65 | 5.03 | 0.992 | 0.931 | 0.245 | 0.218 | 0.0606 | 0.188 |
| 0.70 | 5.25 | 1.4 | 1.27 | 0.432 | 0.427 | 0.134 | 0.378 |
| 0.75 | 6.02 | 2.78 | 2.18 | 1.07 | 0.801 | 0.311 | 0.729 |
| 0.80 | 9.52 | 8.5 | 6.03 | 3.03 | 1.55 | 0.735 | 1.41 |
| 0.85 | 23.5 | 31.1 | 23.7 | 7.92 | 5.16 | 1.63 | 4.44 |

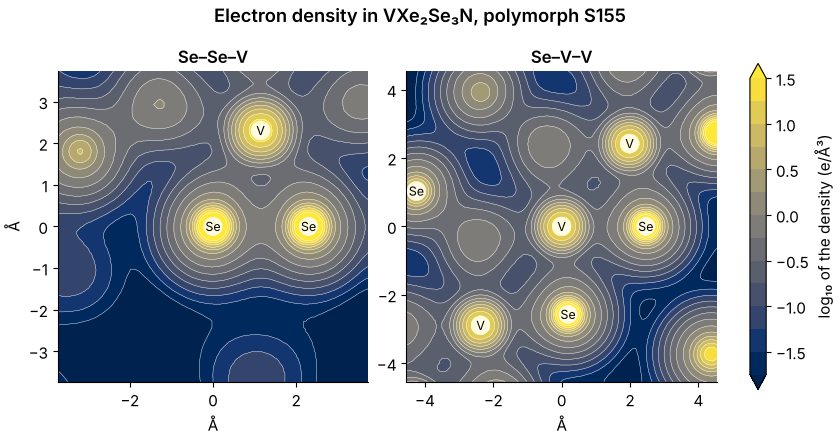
The density of all electrons in planes through Se–Se–V and Se–V–V, with contours a quarter of a decade apart. Atoms within 0.35 Å of a plane are labelled.

The electron localisation function, ELF, is near 1 where electrons pair, 0.5 in a uniform gas, and near 0 between closed shells. It was found from the smooth valence orbitals, as the mean of the two spins', on a grid of 42×70×160 points, so it is only qualitative near a nucleus, and means nothing inside the cores. These are its values along the same lines.

| Share | N–N | Se–Se | V–Se | V–V | Se–Xe | Xe–N | Xe–Xe |
| --- | --- | --- | --- | --- | --- | --- | --- |
| 0.25 | 0.49 | 0.58 | 0.66 | 0.40 | 0.90 | 0.90 | 0.90 |
| 0.30 | 0.64 | 0.64 | 0.43 | 0.16 | 0.85 | 0.89 | 0.86 |
| 0.35 | 0.76 | 0.67 | 0.23 | 0.10 | 0.71 | 0.84 | 0.76 |
| 0.40 | 0.83 | 0.69 | 0.20 | 0.12 | 0.32 | 0.74 | 0.44 |
| 0.45 | 0.86 | 0.69 | 0.35 | 0.18 | 0.06 | 0.47 | 0.08 |
| 0.50 | 0.87 | 0.69 | 0.59 | 0.22 | 0.03 | 0.10 | 0.03 |
| 0.55 | 0.86 | 0.69 | 0.77 | 0.18 | 0.13 | 0.02 | 0.08 |
| 0.60 | 0.83 | 0.69 | 0.83 | 0.12 | 0.52 | 0.02 | 0.43 |
| 0.65 | 0.77 | 0.68 | 0.85 | 0.09 | 0.78 | 0.17 | 0.76 |
| 0.70 | 0.66 | 0.65 | 0.83 | 0.14 | 0.87 | 0.60 | 0.86 |
| 0.75 | 0.50 | 0.59 | 0.79 | 0.39 | 0.90 | 0.78 | 0.90 |

| Pair | Mean ELF where the density is least |
| --- | --- |
| N–N | 0.87 |
| Se–Se | 0.66 |
| V–Se | 0.28 |
| V–V | 0.16 |
| Se–Xe | 0.02 |
| Xe–N | 0.01 |
| Xe–Xe | 0.02 |

Its maxima above 0.6 that lie over 0.45 Å from every nucleus mark bonding pairs, lone pairs, or the closed outer shell of an anion or a cation. One this close to a heavy atom can lie inside its core. In a void with almost no density the function is unreliable. Those over 0.5 Å beyond the nearest atom's covalent radius aren't listed. This is the highest beside each site.

| Nearest site | ELF | Fractional position | Distance (Å) | Next nearest | Its distance (Å) |
| --- | --- | --- | --- | --- | --- |
| N3 | 0.97 | 0.048 0.557 0.694 | 0.69 | N2 | 1.78 |
| N2 | 0.97 | 0.381 0.614 0.688 | 0.67 | N3 | 1.77 |
| N6 | 0.97 | 0.071 0.043 0.681 | 0.71 | N7 | 1.80 |
| N4 | 0.97 | 0.310 0.043 0.912 | 0.70 | N1 | 1.79 |
| N7 | 0.97 | 0.381 0.143 0.662 | 0.72 | N6 | 1.82 |
| N5 | 0.97 | 0.452 0.743 0.925 | 0.75 | N8 | 1.85 |
| N1 | 0.97 | 0.024 0.914 0.925 | 0.78 | N4 | 1.88 |
| N8 | 0.97 | 0.810 0.729 0.894 | 0.67 | N5 | 1.76 |
| Se15 | 0.95 | 0.381 0.129 0.425 | 0.86 | Se6 | 2.80 |
| Se19 | 0.95 | 0.929 0.200 0.181 | 0.89 | Se23 | 2.87 |
| Se21 | 0.94 | 0.857 0.157 0.419 | 0.90 | Se14 | 2.85 |
| Se13 | 0.94 | 0.429 0.171 0.188 | 0.91 | Se22 | 2.78 |
| Se3 | 0.94 | 0.500 0.614 0.456 | 0.85 | Se18 | 2.71 |
| Se7 | 0.94 | 0.786 0.714 0.150 | 0.85 | Se11 | 2.78 |
| Se11 | 0.94 | 0.738 0.986 0.150 | 0.89 | Se7 | 2.78 |
| Se1 | 0.94 | 0.310 0.729 0.144 | 0.89 | Se5 | 2.71 |
| Se18 | 0.94 | 0.571 0.357 0.456 | 0.91 | Se3 | 2.71 |
| Se9 | 0.94 | 0.000 0.614 0.462 | 0.93 | Se12 | 2.79 |
| Se5 | 0.94 | 0.238 0.986 0.150 | 0.86 | Se1 | 2.78 |
| Se12 | 0.94 | 0.048 0.343 0.456 | 0.91 | Se9 | 2.86 |
| Se6 | 0.93 | 0.429 0.857 0.456 | 0.81 | Se15 | 2.78 |
| Se23 | 0.93 | 0.881 0.471 0.144 | 0.94 | Se19 | 2.77 |
| Se24 | 0.92 | 0.929 0.857 0.462 | 0.81 | V5 | 3.11 |
| Se17 | 0.92 | 0.357 0.486 0.144 | 0.81 | Se1 | 3.04 |
| Se14 | 0.92 | 0.762 0.329 0.300 | 0.88 | V2 | 1.78 |
| Se22 | 0.91 | 0.333 0.000 0.306 | 0.87 | V5 | 1.75 |
| Se10 | 0.91 | 0.571 0.514 0.262 | 0.90 | V2 | 1.82 |
| Se2 | 0.91 | 0.738 0.829 0.338 | 0.87 | V7 | 1.80 |
| Se16 | 0.91 | 0.095 0.514 0.262 | 0.87 | V8 | 1.84 |
| Se8 | 0.91 | 0.214 0.829 0.344 | 0.94 | V5 | 1.75 |
| Xe14 | 0.90 | 0.643 0.543 0.056 | 0.95 | Se23 | 3.50 |
| Xe8 | 0.90 | 0.119 0.800 0.825 | 0.95 | N1 | 3.26 |
| Xe15 | 0.90 | 0.762 0.929 0.681 | 0.95 | N6 | 3.35 |
| Xe2 | 0.90 | 0.167 0.329 0.056 | 0.95 | Xe13 | 3.71 |
| Xe10 | 0.90 | 0.667 0.943 0.038 | 0.96 | Xe12 | 3.72 |
| Xe16 | 0.90 | 0.738 0.229 0.681 | 0.95 | N6 | 3.15 |
| Xe12 | 0.90 | 0.714 0.314 0.931 | 0.94 | Xe14 | 3.49 |
| Xe11 | 0.90 | 0.619 0.643 0.594 | 0.96 | N2 | 3.21 |
| Xe13 | 0.90 | 0.214 0.400 0.919 | 0.95 | Xe2 | 3.69 |
| Xe7 | 0.90 | 0.643 0.114 0.825 | 0.93 | Xe4 | 3.47 |
| Xe1 | 0.90 | 0.381 0.386 0.562 | 0.94 | Xe9 | 3.54 |
| Xe5 | 0.90 | 0.738 0.557 0.769 | 0.95 | N3 | 3.27 |
| Xe6 | 0.90 | 0.000 0.700 0.012 | 0.97 | N8 | 3.40 |
| Xe4 | 0.90 | 0.238 0.257 0.825 | 0.95 | N4 | 3.24 |
| Xe9 | 0.90 | 0.714 0.029 0.538 | 0.94 | Xe3 | 3.53 |
| Xe3 | 0.90 | 0.048 0.886 0.575 | 0.96 | Xe9 | 3.42 |

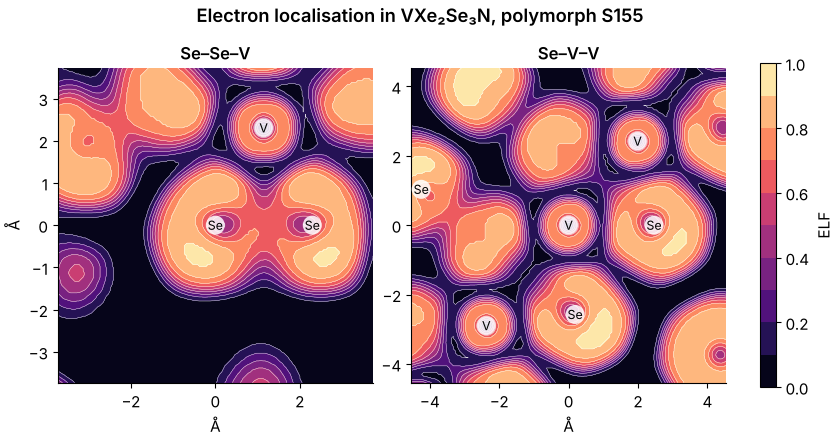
The electron localisation function of the valence electrons in planes through Se–Se–V and Se–V–V. Atoms within 0.35 Å of a plane are labelled, and values inside their cores mean nothing. Any specks or ragged edges where the density is low are numerical noise.

VASP averages an electron's electrostatic energy in the smooth density over a small sphere round each nucleus. Between atoms of one element, a lower energy tends to bind the core electrons more tightly. It isn't a core level, which also feels exchange and correlation, and the true shape of the atom's own shells inside its sphere. So calculated core levels can split by more or less. These are VASP's values in eV, with the atoms in order of atomic number.

```
 average (electrostatic) potential at core
       1-128.1735       2-128.2015       3-128.2023       4-128.1717       5-128.1919
       6-128.1936       7-128.1909       8-128.1895       9-106.2517      10-106.1605
      11-106.3294      12-106.2456      13-106.2121      14-106.3182      15-106.1848
      16-106.2197      17 -62.5479      18 -61.9713      19 -62.6368      20 -62.0471
      21 -62.4859      22 -62.1984      23 -62.6398      24 -61.9855      25 -62.5584
      26 -61.9651      27 -62.6315      28 -62.4955      29 -62.3680      30 -62.4446
      31 -62.4778      32 -61.9970      33 -61.6587      34 -62.6345      35 -62.4722
      36 -62.0308      37 -62.3649      38 -62.4335      39 -62.1784      40 -61.6507
      41 -60.8638      42 -60.8177      43 -60.8053      44 -60.8287      45 -60.7815
      46 -60.8008      47 -60.7719      48 -60.8016      49 -60.8158      50 -60.8432
      51 -60.8067      52 -60.7973      53 -60.7694      54 -60.7849      55 -60.7512
      56 -60.7701
```

| Site | Energy at the core (eV) | Below the element's mean (eV) | Madelung potential of the Bader charges (V) | Of the nominal charges (V) |
| --- | --- | --- | --- | --- |
| V1 | -106.252 | +0.01 | -7.74 | -37.66 |
| V2 | -106.160 | -0.08 | -8.11 | -37.66 |
| V3 | -106.329 | +0.09 | -7.66 | -38.10 |
| V4 | -106.246 | +0.01 | -7.76 | -37.48 |
| V5 | -106.212 | -0.03 | -8.15 | -38.62 |
| V6 | -106.318 | +0.08 | -7.68 | -37.86 |
| V7 | -106.185 | -0.06 | -8.12 | -38.51 |
| V8 | -106.220 | -0.02 | -8.16 | -37.57 |
| Se1 | -62.548 | +0.26 | +4.80 | +16.25 |
| Se2 | -61.971 | -0.32 | +11.66 | +29.40 |
| Se3 | -62.637 | +0.35 | +4.95 | +15.25 |
| Se4 | -62.047 | -0.24 | +10.09 | +22.37 |
| Se5 | -62.486 | +0.20 | +5.08 | +14.22 |
| Se6 | -62.198 | -0.09 | +5.16 | +15.84 |
| Se7 | -62.640 | +0.35 | +4.96 | +15.58 |
| Se8 | -61.986 | -0.30 | +11.81 | +29.97 |
| Se9 | -62.558 | +0.27 | +4.85 | +16.19 |
| Se10 | -61.965 | -0.32 | +11.63 | +29.48 |
| Se11 | -62.632 | +0.35 | +4.66 | +13.22 |
| Se12 | -62.495 | +0.21 | +5.10 | +13.13 |
| Se13 | -62.368 | +0.08 | +5.40 | +15.80 |
| Se14 | -62.445 | +0.16 | +8.66 | +19.82 |
| Se15 | -62.478 | +0.19 | +4.55 | +12.63 |
| Se16 | -61.997 | -0.29 | +11.85 | +30.34 |
| Se17 | -61.659 | -0.63 | +6.92 | +21.52 |
| Se18 | -62.635 | +0.35 | +4.66 | +12.91 |
| Se19 | -62.472 | +0.19 | +4.53 | +14.44 |
| Se20 | -62.031 | -0.26 | +10.13 | +22.22 |
| Se21 | -62.365 | +0.08 | +5.39 | +14.22 |
| Se22 | -62.434 | +0.15 | +8.68 | +19.98 |
| Se23 | -62.178 | -0.11 | +5.15 | +17.64 |
| Se24 | -61.651 | -0.64 | +6.94 | +19.68 |
| Xe1 | -60.864 | +0.06 | -1.16 | -13.99 |
| Xe2 | -60.818 | +0.02 | -1.21 | -4.31 |
| Xe3 | -60.805 | 0.00 | -1.44 | -12.97 |
| Xe4 | -60.829 | +0.03 | -1.32 | -10.86 |
| Xe5 | -60.782 | -0.02 | -1.33 | -8.05 |
| Xe6 | -60.801 | 0.00 | -1.41 | -13.52 |
| Xe7 | -60.772 | -0.03 | -1.35 | -16.63 |
| Xe8 | -60.802 | 0.00 | -1.42 | -20.73 |
| Xe9 | -60.816 | +0.02 | -1.20 | -12.19 |
| Xe10 | -60.843 | +0.04 | -1.19 | -16.67 |
| Xe11 | -60.807 | +0.01 | -1.35 | -10.07 |
| Xe12 | -60.797 | 0.00 | -1.27 | -3.59 |
| Xe13 | -60.769 | -0.03 | -1.32 | -3.84 |
| Xe14 | -60.785 | -0.02 | -1.44 | -5.23 |
| Xe15 | -60.751 | -0.05 | -1.36 | -13.64 |
| Xe16 | -60.770 | -0.03 | -1.29 | -11.45 |
| N1 | -128.173 | -0.02 | -0.78 | -17.13 |
| N2 | -128.202 | +0.01 | -1.41 | -7.96 |
| N3 | -128.202 | +0.01 | -1.23 | -7.80 |
| N4 | -128.172 | -0.02 | -1.87 | -15.11 |
| N5 | -128.192 | 0.00 | -1.47 | -15.98 |
| N6 | -128.194 | 0.00 | -1.10 | -10.02 |
| N7 | -128.191 | 0.00 | -1.51 | -9.55 |
| N8 | -128.190 | 0.00 | -1.28 | -14.47 |

The Madelung potentials are Ewald sums over point charges at the other nuclei. A higher one binds electrons more tightly, but it leaves out the atom's own charge and the shapes of its neighbours, so it need not follow small shifts. Their energy, E = ½ Σ qV, is -1.60 eV per atom with the Bader charges and -22.17 with the nominal ones.

## Optical properties of VXe2Se3N in polymorph S155

It is one ordered structure, in space group P1.

#### Set-up

The cell has 56 atoms, and these vectors in Å, which fix the axes x, y and z and all fractional coordinates: a₁ = (6.8737, 0.0365, 0.0009); a₂ = (1.6037, 11.1724, 0.0350); a₃ = (1.8080, 4.8224, 24.7503). The ground state is that of r²SCAN+rVV10 in VASP, at 600 eV on a 4×2×1 mesh, with 416 valence electrons. A Hubbard U − J of 1.5 eV on the d shell of V is added, as calculated in VASP for this composition, chosen within the range tried to match HSE06's moment, and the structure is kept as it was relaxed, without a U and with the relaxation's own spins. That relaxation ended with no gap. The spins are in the lowest collinear order that was found for a cell of 56 atoms, with opposed sublattices.

```
       N       E                     dE             d eps       ncg     rms          rms(c)
DAV:   1     0.546072928729E+04    0.54607E+04   -0.17247E+05  7170   0.152E+03
DAV:   2     0.512198760851E+03   -0.49485E+04   -0.46640E+04 10605   0.829E+02
DAV:   3    -0.853253146182E+03   -0.13655E+04   -0.13059E+04 12105   0.501E+02
DAV:   4    -0.106083511131E+04   -0.20758E+03   -0.20223E+03 12540   0.208E+02
DAV:   5    -0.108377251181E+04   -0.22937E+02   -0.22279E+02 12615   0.796E+01
DAV:   6    -0.108776533486E+04   -0.39928E+01   -0.38632E+01 12735   0.247E+01    0.573E+01
DAV:   7    -0.916355640240E+03    0.17141E+03   -0.17995E+02 11715   0.777E+01    0.204E+01
DAV:   8    -0.920112280571E+03   -0.37566E+01   -0.36785E+01 11895   0.283E+01    0.186E+01
DAV:   9    -0.921135191150E+03   -0.10229E+01   -0.89495E+00 12480   0.132E+01    0.138E+01
DAV:  10    -0.921966216902E+03   -0.83103E+00   -0.10888E+01 12405   0.158E+01    0.108E+01
DAV:  11    -0.921764763886E+03    0.20145E+00   -0.19149E+00 12405   0.910E+00    0.588E+00
DAV:  12    -0.922027422397E+03   -0.26266E+00   -0.89266E-01 12360   0.470E+00    0.440E+00
DAV:  13    -0.922098255256E+03   -0.70833E-01   -0.33382E-01 12240   0.465E+00    0.216E+00
DAV:  14    -0.922161261708E+03   -0.63006E-01   -0.20858E-01 12360   0.253E+00    0.146E+00
DAV:  15    -0.922186673194E+03   -0.25411E-01   -0.62733E-02 12600   0.154E+00    0.906E-01
DAV:  16    -0.922202781110E+03   -0.16108E-01   -0.34761E-02 12450   0.930E-01    0.625E-01
DAV:  17    -0.922206690116E+03   -0.39090E-02   -0.13362E-02 12360   0.875E-01    0.353E-01
DAV:  18    -0.922206855785E+03   -0.16567E-03   -0.69538E-03 12420   0.473E-01    0.213E-01
DAV:  19    -0.922206503183E+03    0.35260E-03   -0.40007E-03 12645   0.319E-01    0.160E-01
DAV:  20    -0.922206172813E+03    0.33037E-03   -0.92928E-04 12120   0.196E-01    0.984E-02
DAV:  21    -0.922205724700E+03    0.44811E-03   -0.82934E-04 11685   0.181E-01    0.588E-02
DAV:  22    -0.922205607755E+03    0.11695E-03   -0.71946E-04 11175   0.983E-02    0.447E-02
DAV:  23    -0.922205384974E+03    0.22278E-03   -0.18322E-04  8715   0.117E-01    0.338E-02
DAV:  24    -0.922205234914E+03    0.15006E-03   -0.41055E-04  9990   0.101E-01    0.243E-02
DAV:  25    -0.922205188944E+03    0.45970E-04   -0.28069E-04  9120   0.691E-02    0.169E-02
DAV:  26    -0.922205156885E+03    0.32059E-04   -0.79696E-05  6810   0.572E-02    0.105E-02
DAV:  27    -0.922205151118E+03    0.57671E-05   -0.14633E-04  7590   0.469E-02
   1 F= -.92220515E+03 E0= -.92217556E+03  d E =-.591824E-01  mag=    -0.0164
```

Its density was then held while many empty bands were found on other meshes. ε₂ is the sum of the squared dipoles of all the vertical transitions at each energy, broadened by Gaussians of 0.2 eV, and ε₁ follows from it by the Kramers–Kronig relation. This treats electrons and holes as independent, so it has no excitons, no local fields and no transitions that need a phonon. These are the optical run's main settings.

```
ENCUT = 600
NBANDS = 722
ISMEAR = 0
SIGMA = 0.2
ISPIN = 2
LDAU = True
LDAUL = -1 2 -1 -1
LDAUU = 0.0 1.5 0.0 0.0
METAGGA = R2SCAN
LUSE_VDW = True
BPARAM = 11.95
CPARAM = 0.0093
ICHARG = 11
LOPTICS = True
OMEGAMAX = 120
NEDOS = 12001
CSHIFT = 0.01
```

#### Convergence

Bands cross the Fermi level, so there is no gap, and the free electrons screen light with a plasma energy ωp, which their velocities at the Fermi level set. A run is complete up to its top band's lowest level, measured from the Fermi level, and VASP rounds the number of bands up to suit its processors.

On the 2×2×2 mesh VASP gives this tensor of ωp², in eV²:

```
 plasma frequency squared (from intraband transitions)
       0.000      -0.000      -0.000
      -0.000       0.000       0.000
      -0.000       0.000       0.000
```

On the 3×2×2 mesh VASP gives this tensor of ωp², in eV²:

```
 plasma frequency squared (from intraband transitions)
       0.037      -0.010      -0.000
      -0.010       0.007       0.000
      -0.000       0.000       0.000
```

On the 4×2×2 mesh VASP gives this tensor of ωp², in eV²:

```
 plasma frequency squared (from intraband transitions)
       0.319      -0.012       0.000
      -0.012       0.007       0.000
       0.000       0.000       0.000
```

| Mesh | Distinct points | Bands | Complete to (eV) | ωp² along x (eV²) | Along y | Along z |
| --- | --- | --- | --- | --- | --- | --- |
| 2×2×2 | 8 | 750 | 22.75 | 0.00 | 0.00 | 0.00 |
| 3×2×2 | 8 | 750 | 22.83 | 0.04 | 0.01 | 0.00 |
| 4×2×2 | 12 | 750 | 22.81 | 0.32 | 0.01 | 0.00 |

A metal's sums are rough, so the meshes are averaged. Symmetry cancels the velocity at every point of the 2×2×2 mesh, so its ωp² is left out of the mean, and it takes the others'. The free electrons add −ωp² / (ω (ω + iγ)) to the tensor, with an assumed damping γ of 0.1 eV. VASP's mean ωp² is 0.062 eV², whose root is 0.25 eV. That is rough, and its filling is smeared by 0.2 eV. The calculation of the carriers, which interpolates the bands to a far denser mesh, gave principal plasma energies of under 0.01, 0.333 and 1.131 eV. Those are used from here on, along their own axes: under 0.01 eV along (0.00, 0.00, 1.00), 0.333 eV along (-0.02, 1.00, 0.00) and 1.131 eV along (1.00, 0.02, 0.00).

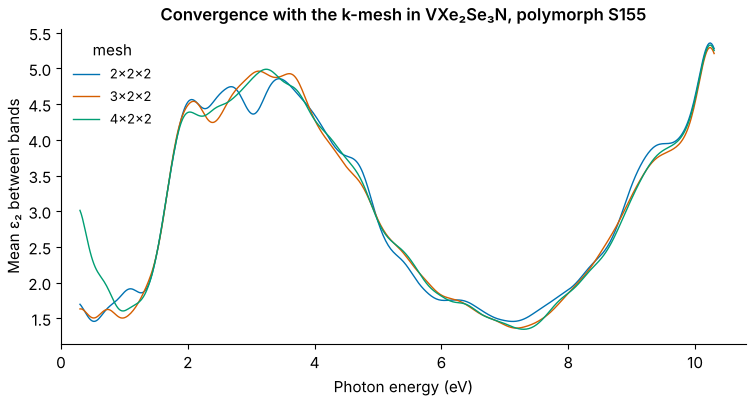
The mean ε₂ of transitions between bands on each k-mesh, as calculated, with no shift and no further smoothing.

#### The spectrum

 These are rows of VASP's imaginary part, every 0.1 eV and then every 0.5, on the 4×2×2 mesh, which has only the transitions between bands.

```
  frequency dependent IMAGINARY DIELECTRIC FUNCTION (independent particle, no local field effects) density-density
     E(ev)      X         Y         Z
    0.100000    4.571991    0.772741    0.217881
    0.200000    6.710713    1.515800    0.452335
    0.300000    6.365866    2.022319    0.650702
    0.400000    5.079572    2.160699    0.745718
    0.500000    4.137037    2.054548    0.738240
    0.600000    3.804992    1.861282    0.690021
    0.700000    3.609147    1.696938    0.649183
    0.800000    3.092023    1.704783    0.618397
    0.900000    2.373438    1.955999    0.598401
    1.000000    1.865241    2.343402    0.606822
    1.100000    1.650256    2.662508    0.647167
    1.200000    1.550079    2.871463    0.698898
    1.300000    1.507114    3.155524    0.738908
    1.400000    1.585692    3.671281    0.765804
    1.500000    1.816942    4.451188    0.801632
    1.600000    2.160267    5.479506    0.882135
    1.700000    2.473202    6.680892    1.037391
    1.800000    2.575811    7.885998    1.257719
    1.900000    2.498011    8.771916    1.482892
    2.000000    2.462668    9.035943    1.651149
    2.100000    2.564978    8.781402    1.765694
    2.200000    2.748279    8.401947    1.848152
    2.300000    2.981853    8.182112    1.894902
    2.400000    3.240887    8.066656    1.959728
    2.500000    3.478601    7.798975    2.147263
    2.600000    3.697935    7.355491    2.481324
    2.700000    3.950418    6.876133    2.886427
    2.800000    4.257316    6.404269    3.294287
    2.900000    4.574228    6.002837    3.658241
    3.000000    4.830650    5.771454    3.924193
    3.100000    4.958424    5.739482    4.088724
    3.200000    4.934514    5.842103    4.173916
    3.300000    4.822917    5.930147    4.168702
    3.400000    4.702998    5.891726    4.112325
    3.500000    4.599801    5.762043    4.100804
    3.600000    4.525241    5.630269    4.151860
    3.700000    4.461906    5.479593    4.194212
    3.800000    4.323871    5.253739    4.202994
    3.900000    4.089333    4.970923    4.229098
    4.000000    3.891707    4.668459    4.279885
    4.100000    3.842644    4.392032    4.272938
    4.200000    3.857794    4.206137    4.161607
    4.300000    3.777172    4.119392    4.011379
    4.400000    3.565434    4.071907    3.914463
    4.500000    3.302680    4.013096    3.893800
    4.600000    3.069064    3.930253    3.886809
    4.700000    2.872574    3.816113    3.798572
    4.800000    2.687196    3.643465    3.593900
    4.900000    2.531673    3.388942    3.318056
    5.000000    2.446117    3.108727    3.027546
    5.100000    2.420581    2.908446    2.762017
    5.200000    2.396783    2.815479    2.564048
    5.300000    2.336182    2.767069    2.449025
    5.400000    2.251911    2.695706    2.367306
    5.500000    2.165329    2.578873    2.257696
    5.600000    2.064220    2.434824    2.114033
    5.700000    1.933086    2.293268    1.977526
    5.800000    1.792506    2.169388    1.895522
    5.900000    1.672789    2.069887    1.870281
    6.000000    1.580160    2.002574    1.848315
    6.100000    1.508061    1.974749    1.792980
    6.200000    1.459612    1.992662    1.728415
    6.300000    1.430664    2.032266    1.682714
    6.400000    1.391940    2.039445    1.644769
    6.500000    1.326008    1.991728    1.597901
    6.600000    1.251655    1.917977    1.552517
    6.700000    1.192804    1.848633    1.527849
    6.800000    1.152133    1.791568    1.519854
    6.900000    1.122586    1.749106    1.503024
    7.000000    1.102325    1.712262    1.460262
    7.100000    1.094578    1.666740    1.401742
    7.200000    1.101157    1.617069    1.354567
    7.300000    1.115419    1.581522    1.341962
    7.400000    1.131991    1.578211    1.375890
    7.500000    1.161314    1.615089    1.456080
    7.600000    1.219865    1.688294    1.566309
    7.700000    1.314396    1.781620    1.683269
    7.800000    1.436211    1.863138    1.789309
    7.900000    1.567108    1.906276    1.873748
    8.000000    1.702986    1.913739    1.941274
    8.100000    1.857243    1.914101    2.011782
    8.200000    2.021706    1.949695    2.095156
    8.300000    2.149599    2.051677    2.179364
    8.400000    2.209987    2.213276    2.247504
    8.500000    2.239823    2.406866    2.306951
    8.600000    2.297146    2.613434    2.397356
    8.700000    2.399066    2.822231    2.553966
    8.800000    2.548618    3.020340    2.766855
    8.900000    2.769849    3.187000    2.981950
    9.000000    3.077286    3.306179    3.148032
    9.100000    3.425376    3.390636    3.270492
    9.200000    3.724279    3.470974    3.396942
    9.300000    3.917212    3.556006    3.549914
    9.400000    4.010065    3.627464    3.709256
    9.500000    4.041694    3.673219    3.845048
    9.600000    4.058022    3.707648    3.943116
    9.700000    4.115050    3.759088    4.008663
    9.800000    4.302171    3.834550    4.054554
    9.900000    4.750402    3.916969    4.092242
   10.000000    5.568874    4.018074    4.132351
   10.100000    6.620705    4.173782    4.185586
   10.200000    7.318529    4.335946    4.246839
   10.300000    7.085624    4.377047    4.292092
   10.500000    5.151592    4.087866    4.309771
   11.000000    3.868078    3.431254    3.978149
   11.500000    3.334726    2.790434    3.306891
   12.000000    2.803365    2.379608    2.768893
   12.500000    2.501558    2.725534    3.448668
   13.000000    2.026353    1.854883    2.355544
   13.500000    1.759933    1.604024    1.977593
   14.000000    1.466072    1.324852    1.579028
   14.500000    1.274643    1.100834    1.288103
   15.000000    1.150088    0.904168    1.083042
   15.500000    0.988702    0.816455    0.928732
   16.000000    0.877776    0.730198    0.825529
   16.500000    0.763908    0.662001    0.707275
   17.000000    0.683564    0.591838    0.634823
   17.500000    0.554018    0.516703    0.558092
   18.000000    0.486309    0.455112    0.489675
   18.500000    0.450591    0.431095    0.446764
   19.000000    0.405006    0.395564    0.418141
   19.500000    0.363469    0.362158    0.377933
   20.000000    0.316244    0.338070    0.351845
   20.500000    0.300328    0.298603    0.313900
   21.000000    0.277593    0.268697    0.285682
   21.500000    0.245062    0.242560    0.258526
   22.000000    0.218476    0.218338    0.240124
   22.500000    0.198870    0.201224    0.214322
```

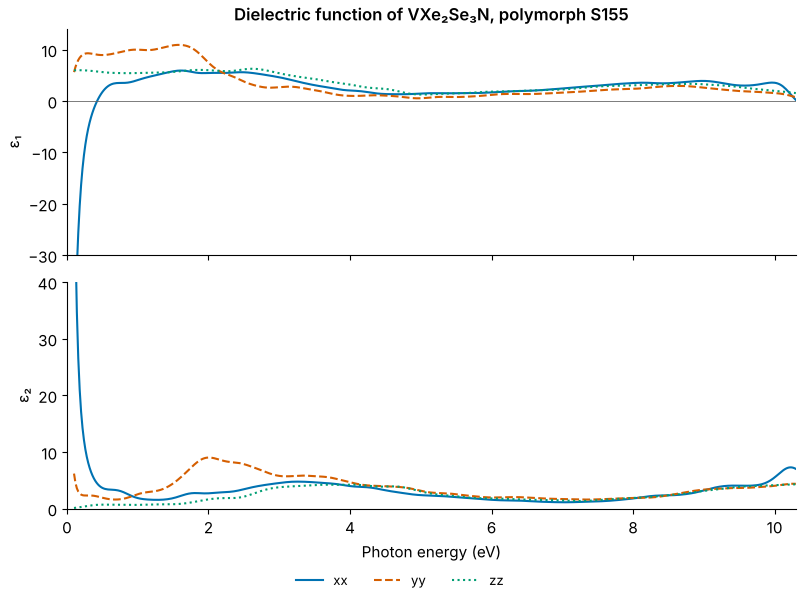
The real (top) and imaginary (bottom) diagonal parts of the dielectric tensor from independent transitions in r²SCAN+rVV10+U, with the free electrons' term. It is drawn from 0.1 eV, with the scales cut.

The table gives the tensor that results, in the axes above, each value as a mean over 0.02 eV. The complex index is n + ik = √ε, the absorption coefficient is α = 4πk/λ, and the reflectance face on is |(√ε − 1)/(√ε + 1)|². In the table n, k and α are those of the mean of the tensor's diagonal, and R is the mean over its three principal polarisations.

| Energy (eV) | ε₁ xx | ε₁ yy | ε₁ zz | ε₂ xx | ε₂ yy | ε₂ zz | n | k | α (1/µm) | R (%) |
| --- | --- | --- | --- | --- | --- | --- | --- | --- | --- | --- |
| 0.2 | -16.32 | 8.75 | 5.99 | 17.12 | 2.49 | 0.31 | 1.752 | 1.895 | 3.84 | 38.8 |
| 0.3 | -5.38 | 9.29 | 5.93 | 8.12 | 2.34 | 0.51 | 2.024 | 0.903 | 2.75 | 33.7 |
| 0.4 | -0.80 | 9.08 | 5.78 | 4.93 | 2.25 | 0.66 | 2.243 | 0.583 | 2.36 | 26.0 |
| 0.5 | 1.74 | 8.95 | 5.62 | 3.68 | 1.94 | 0.72 | 2.374 | 0.446 | 2.26 | 20.7 |
| 0.6 | 3.07 | 9.07 | 5.51 | 3.38 | 1.69 | 0.71 | 2.457 | 0.392 | 2.39 | 19.9 |
| 0.7 | 3.49 | 9.35 | 5.46 | 3.28 | 1.62 | 0.70 | 2.498 | 0.374 | 2.65 | 20.0 |
| 0.8 | 3.53 | 9.68 | 5.43 | 2.92 | 1.77 | 0.68 | 2.517 | 0.355 | 2.88 | 19.7 |
| 0.9 | 3.69 | 9.94 | 5.43 | 2.34 | 2.12 | 0.67 | 2.542 | 0.336 | 3.07 | 19.4 |
| 1.0 | 4.08 | 10.00 | 5.45 | 1.88 | 2.56 | 0.68 | 2.573 | 0.332 | 3.36 | 19.4 |
| 1.1 | 4.50 | 9.92 | 5.48 | 1.67 | 2.86 | 0.71 | 2.597 | 0.336 | 3.75 | 19.7 |
| 1.2 | 4.85 | 9.96 | 5.50 | 1.59 | 3.02 | 0.74 | 2.624 | 0.340 | 4.13 | 20.1 |
| 1.3 | 5.17 | 10.21 | 5.52 | 1.57 | 3.25 | 0.77 | 2.662 | 0.350 | 4.61 | 20.6 |
| 1.4 | 5.49 | 10.55 | 5.57 | 1.65 | 3.71 | 0.77 | 2.711 | 0.377 | 5.35 | 21.3 |
| 1.5 | 5.78 | 10.84 | 5.66 | 1.87 | 4.46 | 0.79 | 2.759 | 0.430 | 6.54 | 22.1 |
| 1.6 | 5.94 | 10.93 | 5.80 | 2.23 | 5.45 | 0.86 | 2.795 | 0.509 | 8.26 | 22.9 |
| 1.7 | 5.83 | 10.69 | 5.94 | 2.61 | 6.61 | 1.00 | 2.803 | 0.607 | 10.47 | 23.6 |
| 1.8 | 5.58 | 10.01 | 6.04 | 2.77 | 7.79 | 1.21 | 2.776 | 0.706 | 12.89 | 24.0 |
| 1.9 | 5.44 | 8.85 | 6.06 | 2.73 | 8.70 | 1.45 | 2.721 | 0.789 | 15.18 | 24.1 |
| 2.0 | 5.46 | 7.48 | 6.00 | 2.72 | 9.03 | 1.66 | 2.650 | 0.843 | 17.10 | 24.2 |
| 2.1 | 5.48 | 6.31 | 5.90 | 2.82 | 8.86 | 1.80 | 2.580 | 0.871 | 18.53 | 24.0 |
| 2.2 | 5.47 | 5.53 | 5.82 | 2.90 | 8.50 | 1.87 | 2.525 | 0.876 | 19.53 | 23.8 |
| 2.3 | 5.51 | 5.01 | 5.82 | 2.98 | 8.25 | 1.87 | 2.493 | 0.876 | 20.43 | 23.7 |
| 2.4 | 5.59 | 4.44 | 5.96 | 3.16 | 8.13 | 1.92 | 2.474 | 0.889 | 21.63 | 24.0 |
| 2.5 | 5.60 | 3.80 | 6.16 | 3.44 | 7.88 | 2.13 | 2.454 | 0.913 | 23.13 | 24.3 |
| 2.6 | 5.50 | 3.27 | 6.28 | 3.74 | 7.47 | 2.51 | 2.429 | 0.941 | 24.79 | 24.5 |
| 2.7 | 5.31 | 2.89 | 6.22 | 3.99 | 7.01 | 2.95 | 2.398 | 0.970 | 26.53 | 24.6 |
| 2.8 | 5.10 | 2.65 | 6.01 | 4.20 | 6.53 | 3.34 | 2.361 | 0.993 | 28.17 | 24.4 |
| 2.9 | 4.87 | 2.61 | 5.71 | 4.38 | 6.08 | 3.62 | 2.327 | 1.008 | 29.64 | 24.0 |
| 3.0 | 4.62 | 2.70 | 5.40 | 4.54 | 5.80 | 3.79 | 2.300 | 1.024 | 31.13 | 23.7 |
| 3.1 | 4.33 | 2.79 | 5.13 | 4.69 | 5.72 | 3.89 | 2.276 | 1.047 | 32.89 | 23.6 |
| 3.2 | 4.00 | 2.77 | 4.88 | 4.77 | 5.77 | 3.96 | 2.246 | 1.077 | 34.92 | 23.7 |
| 3.3 | 3.66 | 2.60 | 4.67 | 4.78 | 5.84 | 4.01 | 2.206 | 1.105 | 36.97 | 23.7 |
| 3.4 | 3.36 | 2.35 | 4.49 | 4.74 | 5.82 | 4.07 | 2.162 | 1.128 | 38.87 | 23.8 |
| 3.5 | 3.08 | 2.11 | 4.30 | 4.66 | 5.74 | 4.16 | 2.117 | 1.147 | 40.69 | 23.7 |
| 3.6 | 2.85 | 1.87 | 4.05 | 4.57 | 5.67 | 4.23 | 2.069 | 1.166 | 42.53 | 23.7 |
| 3.7 | 2.62 | 1.56 | 3.81 | 4.48 | 5.55 | 4.23 | 2.014 | 1.180 | 44.27 | 23.6 |
| 3.8 | 2.37 | 1.27 | 3.61 | 4.37 | 5.29 | 4.21 | 1.954 | 1.183 | 45.57 | 23.4 |
| 3.9 | 2.17 | 1.09 | 3.43 | 4.19 | 4.97 | 4.23 | 1.900 | 1.174 | 46.41 | 23.0 |
| 4.0 | 2.05 | 1.01 | 3.21 | 4.00 | 4.66 | 4.25 | 1.854 | 1.161 | 47.06 | 22.5 |
| 4.1 | 1.98 | 1.00 | 2.95 | 3.89 | 4.39 | 4.23 | 1.815 | 1.148 | 47.71 | 22.0 |
| 4.2 | 1.84 | 1.06 | 2.71 | 3.83 | 4.18 | 4.12 | 1.778 | 1.137 | 48.41 | 21.5 |
| 4.3 | 1.63 | 1.12 | 2.55 | 3.72 | 4.07 | 3.98 | 1.742 | 1.126 | 49.06 | 21.0 |
| 4.4 | 1.45 | 1.12 | 2.47 | 3.51 | 4.02 | 3.90 | 1.709 | 1.114 | 49.67 | 20.6 |
| 4.5 | 1.36 | 1.07 | 2.37 | 3.26 | 3.97 | 3.91 | 1.679 | 1.105 | 50.41 | 20.3 |
| 4.6 | 1.33 | 0.98 | 2.15 | 3.04 | 3.91 | 3.94 | 1.645 | 1.104 | 51.45 | 20.1 |
| 4.7 | 1.32 | 0.86 | 1.83 | 2.85 | 3.83 | 3.88 | 1.598 | 1.102 | 52.50 | 19.8 |
| 4.8 | 1.34 | 0.69 | 1.53 | 2.67 | 3.69 | 3.66 | 1.539 | 1.086 | 52.85 | 19.3 |
| 4.9 | 1.39 | 0.56 | 1.34 | 2.51 | 3.45 | 3.35 | 1.481 | 1.048 | 52.03 | 18.4 |
| 5.0 | 1.47 | 0.54 | 1.27 | 2.40 | 3.15 | 3.04 | 1.442 | 0.993 | 50.33 | 17.2 |
| 5.1 | 1.52 | 0.64 | 1.28 | 2.34 | 2.92 | 2.77 | 1.426 | 0.940 | 48.57 | 16.0 |
| 5.2 | 1.53 | 0.76 | 1.35 | 2.30 | 2.80 | 2.56 | 1.422 | 0.898 | 47.35 | 15.0 |
| 5.3 | 1.52 | 0.82 | 1.42 | 2.23 | 2.75 | 2.42 | 1.418 | 0.871 | 46.76 | 14.3 |
| 5.4 | 1.51 | 0.80 | 1.46 | 2.14 | 2.69 | 2.32 | 1.406 | 0.847 | 46.37 | 13.8 |
| 5.5 | 1.52 | 0.78 | 1.48 | 2.05 | 2.56 | 2.20 | 1.389 | 0.817 | 45.55 | 13.1 |
| 5.6 | 1.53 | 0.81 | 1.52 | 1.97 | 2.40 | 2.06 | 1.377 | 0.779 | 44.21 | 12.3 |
| 5.7 | 1.54 | 0.88 | 1.60 | 1.88 | 2.27 | 1.94 | 1.373 | 0.738 | 42.66 | 11.4 |
| 5.8 | 1.56 | 0.96 | 1.71 | 1.77 | 2.14 | 1.87 | 1.378 | 0.699 | 41.11 | 10.6 |
| 5.9 | 1.61 | 1.07 | 1.79 | 1.66 | 2.04 | 1.84 | 1.390 | 0.665 | 39.74 | 9.9 |
| 6.0 | 1.69 | 1.21 | 1.83 | 1.57 | 1.99 | 1.83 | 1.408 | 0.638 | 38.79 | 9.5 |
| 6.1 | 1.77 | 1.32 | 1.86 | 1.51 | 1.99 | 1.80 | 1.426 | 0.620 | 38.31 | 9.2 |
| 6.2 | 1.85 | 1.38 | 1.88 | 1.47 | 2.03 | 1.75 | 1.440 | 0.608 | 38.18 | 9.1 |
| 6.3 | 1.91 | 1.39 | 1.92 | 1.45 | 2.05 | 1.70 | 1.448 | 0.599 | 38.24 | 9.0 |
| 6.4 | 1.95 | 1.37 | 1.96 | 1.43 | 2.04 | 1.65 | 1.450 | 0.587 | 38.10 | 8.9 |
| 6.5 | 1.98 | 1.36 | 2.01 | 1.37 | 1.98 | 1.61 | 1.452 | 0.568 | 37.45 | 8.7 |
| 6.6 | 2.04 | 1.38 | 2.07 | 1.30 | 1.90 | 1.57 | 1.459 | 0.545 | 36.47 | 8.4 |
| 6.7 | 2.13 | 1.43 | 2.12 | 1.24 | 1.83 | 1.55 | 1.472 | 0.523 | 35.53 | 8.1 |
| 6.8 | 2.22 | 1.49 | 2.17 | 1.19 | 1.78 | 1.53 | 1.489 | 0.504 | 34.74 | 8.0 |
| 6.9 | 2.33 | 1.56 | 2.21 | 1.16 | 1.74 | 1.50 | 1.507 | 0.486 | 34.02 | 7.9 |
| 7.0 | 2.45 | 1.63 | 2.26 | 1.14 | 1.71 | 1.45 | 1.527 | 0.469 | 33.29 | 7.9 |
| 7.1 | 2.57 | 1.70 | 2.34 | 1.15 | 1.67 | 1.40 | 1.552 | 0.453 | 32.58 | 7.9 |
| 7.2 | 2.69 | 1.78 | 2.46 | 1.18 | 1.64 | 1.37 | 1.583 | 0.441 | 32.15 | 8.1 |
| 7.3 | 2.79 | 1.87 | 2.60 | 1.22 | 1.62 | 1.37 | 1.616 | 0.435 | 32.17 | 8.4 |
| 7.4 | 2.89 | 1.98 | 2.72 | 1.26 | 1.63 | 1.43 | 1.649 | 0.435 | 32.64 | 8.7 |
| 7.5 | 3.00 | 2.08 | 2.83 | 1.29 | 1.65 | 1.51 | 1.682 | 0.441 | 33.56 | 9.1 |
| 7.6 | 3.12 | 2.17 | 2.90 | 1.35 | 1.70 | 1.60 | 1.712 | 0.453 | 34.86 | 9.6 |
| 7.7 | 3.23 | 2.24 | 2.95 | 1.44 | 1.76 | 1.68 | 1.740 | 0.467 | 36.47 | 10.1 |
| 7.8 | 3.34 | 2.29 | 2.99 | 1.55 | 1.82 | 1.76 | 1.763 | 0.485 | 38.33 | 10.6 |
| 7.9 | 3.43 | 2.33 | 3.02 | 1.67 | 1.87 | 1.84 | 1.783 | 0.502 | 40.22 | 11.0 |
| 8.0 | 3.51 | 2.38 | 3.05 | 1.81 | 1.90 | 1.90 | 1.802 | 0.518 | 42.01 | 11.3 |
| 8.1 | 3.56 | 2.45 | 3.10 | 1.98 | 1.91 | 1.96 | 1.823 | 0.535 | 43.90 | 11.7 |
| 8.2 | 3.56 | 2.56 | 3.16 | 2.16 | 1.95 | 2.03 | 1.844 | 0.555 | 46.10 | 12.2 |
| 8.3 | 3.50 | 2.70 | 3.22 | 2.29 | 2.03 | 2.14 | 1.863 | 0.578 | 48.59 | 12.7 |
| 8.4 | 3.45 | 2.83 | 3.25 | 2.34 | 2.18 | 2.26 | 1.880 | 0.601 | 51.13 | 13.1 |
| 8.5 | 3.47 | 2.91 | 3.27 | 2.36 | 2.37 | 2.36 | 1.899 | 0.623 | 53.67 | 13.6 |
| 8.6 | 3.55 | 2.94 | 3.31 | 2.41 | 2.58 | 2.47 | 1.920 | 0.648 | 56.50 | 14.2 |
| 8.7 | 3.66 | 2.93 | 3.35 | 2.51 | 2.81 | 2.61 | 1.944 | 0.680 | 59.98 | 14.9 |
| 8.8 | 3.78 | 2.87 | 3.37 | 2.67 | 3.03 | 2.79 | 1.964 | 0.721 | 64.32 | 15.7 |
| 8.9 | 3.89 | 2.74 | 3.33 | 2.92 | 3.23 | 2.98 | 1.978 | 0.769 | 69.41 | 16.5 |
| 9.0 | 3.92 | 2.59 | 3.25 | 3.23 | 3.38 | 3.15 | 1.981 | 0.821 | 74.86 | 17.3 |
| 9.1 | 3.83 | 2.44 | 3.17 | 3.56 | 3.46 | 3.29 | 1.976 | 0.870 | 80.26 | 17.9 |
| 9.2 | 3.64 | 2.31 | 3.10 | 3.84 | 3.53 | 3.43 | 1.964 | 0.917 | 85.47 | 18.5 |
| 9.3 | 3.40 | 2.19 | 3.01 | 4.02 | 3.60 | 3.58 | 1.945 | 0.959 | 90.38 | 19.0 |
| 9.4 | 3.18 | 2.06 | 2.88 | 4.08 | 3.64 | 3.73 | 1.922 | 0.993 | 94.64 | 19.4 |
| 9.5 | 3.04 | 1.95 | 2.73 | 4.07 | 3.67 | 3.86 | 1.900 | 1.018 | 98.01 | 19.6 |
| 9.6 | 3.01 | 1.88 | 2.55 | 4.06 | 3.69 | 3.95 | 1.884 | 1.035 | 100.67 | 19.8 |
| 9.7 | 3.09 | 1.82 | 2.39 | 4.10 | 3.75 | 4.00 | 1.881 | 1.050 | 103.21 | 20.1 |
| 9.8 | 3.29 | 1.75 | 2.25 | 4.27 | 3.84 | 4.05 | 1.891 | 1.071 | 106.39 | 20.7 |
| 9.9 | 3.52 | 1.65 | 2.12 | 4.71 | 3.93 | 4.09 | 1.913 | 1.109 | 111.28 | 21.5 |
| 10.0 | 3.56 | 1.56 | 1.99 | 5.53 | 4.04 | 4.14 | 1.939 | 1.178 | 119.44 | 22.8 |
| 10.1 | 3.02 | 1.40 | 1.87 | 6.58 | 4.21 | 4.19 | 1.938 | 1.288 | 131.85 | 24.5 |
| 10.2 | 1.74 | 1.12 | 1.72 | 7.27 | 4.38 | 4.25 | 1.876 | 1.412 | 145.98 | 26.4 |
| 10.5 | -0.98 | 0.22 | 1.17 | 5.08 | 4.05 | 4.36 | 1.523 | 1.477 | 157.18 | 29.0 |
| 11.0 | -0.41 | -0.25 | 0.18 | 3.68 | 3.44 | 3.91 | 1.326 | 1.386 | 154.56 | 27.8 |
| 11.5 | -0.62 | -0.49 | -0.20 | 3.16 | 2.75 | 3.27 | 1.152 | 1.328 | 154.83 | 28.1 |
| 12.0 | -0.59 | -0.36 | -0.07 | 2.68 | 2.38 | 2.77 | 1.070 | 1.219 | 148.25 | 26.0 |
| 12.5 | -0.59 | -0.50 | -0.33 | 2.43 | 2.70 | 3.47 | 1.102 | 1.300 | 164.71 | 28.1 |
| 13.0 | -0.56 | -0.75 | -0.77 | 2.05 | 1.84 | 2.35 | 0.867 | 1.201 | 158.30 | 29.7 |
| 13.5 | -0.67 | -0.68 | -0.82 | 1.87 | 1.63 | 1.98 | 0.788 | 1.160 | 158.79 | 30.7 |
| 14.0 | -0.62 | -0.65 | -0.79 | 1.52 | 1.34 | 1.58 | 0.688 | 1.077 | 152.83 | 31.4 |
| 14.5 | -0.57 | -0.57 | -0.68 | 1.31 | 1.12 | 1.29 | 0.621 | 0.996 | 146.32 | 31.4 |
| 15.0 | -0.46 | -0.43 | -0.54 | 1.17 | 0.90 | 1.09 | 0.583 | 0.904 | 137.41 | 29.9 |
| 15.5 | -0.42 | -0.32 | -0.43 | 1.00 | 0.81 | 0.93 | 0.550 | 0.830 | 130.45 | 28.9 |
| 16.0 | -0.34 | -0.22 | -0.34 | 0.88 | 0.72 | 0.82 | 0.531 | 0.761 | 123.38 | 27.3 |
| 16.5 | -0.28 | -0.15 | -0.26 | 0.76 | 0.65 | 0.70 | 0.507 | 0.695 | 116.29 | 26.4 |
| 17.0 | -0.22 | -0.10 | -0.16 | 0.69 | 0.59 | 0.63 | 0.498 | 0.641 | 110.39 | 24.9 |
| 17.5 | -0.17 | -0.03 | -0.10 | 0.57 | 0.51 | 0.56 | 0.476 | 0.574 | 101.73 | 24.0 |
| 18.0 | -0.06 | 0.04 | -0.02 | 0.50 | 0.46 | 0.49 | 0.483 | 0.499 | 90.99 | 21.1 |
| 18.5 | -0.02 | 0.09 | 0.04 | 0.46 | 0.44 | 0.45 | 0.494 | 0.456 | 85.52 | 19.0 |
| 19.0 | 0.04 | 0.13 | 0.09 | 0.41 | 0.40 | 0.42 | 0.500 | 0.406 | 78.26 | 17.2 |
| 19.5 | 0.08 | 0.16 | 0.13 | 0.36 | 0.37 | 0.38 | 0.506 | 0.363 | 71.75 | 15.7 |
| 20.0 | 0.14 | 0.19 | 0.17 | 0.31 | 0.34 | 0.35 | 0.518 | 0.319 | 64.61 | 13.9 |
| 20.5 | 0.20 | 0.23 | 0.20 | 0.28 | 0.30 | 0.31 | 0.535 | 0.278 | 57.85 | 12.1 |
| 21.0 | 0.23 | 0.26 | 0.24 | 0.26 | 0.27 | 0.29 | 0.555 | 0.246 | 52.36 | 10.5 |
| 21.5 | 0.27 | 0.29 | 0.28 | 0.24 | 0.24 | 0.26 | 0.570 | 0.216 | 47.04 | 9.2 |
| 22.0 | 0.31 | 0.32 | 0.30 | 0.21 | 0.22 | 0.24 | 0.590 | 0.190 | 42.37 | 8.0 |
| 22.5 | 0.34 | 0.35 | 0.33 | 0.20 | 0.20 | 0.21 | 0.608 | 0.168 | 38.24 | 6.9 |

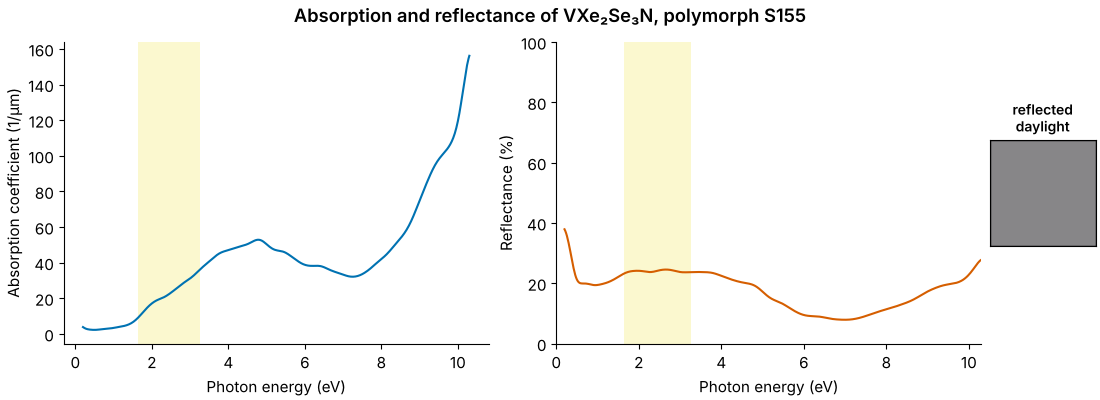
The absorption coefficient of the mean permittivity (left), and the reflectance face on as a mean over polarisations, smoothed by 0.05 eV (middle). Yellow marks the visible range. The square is the colour of reflected daylight.

Reflected daylight has the CIELAB coordinates L* 56, a* 1, b* -1, which is grey.

These are the most prominent peaks of the mean ε₂ between bands below 10 eV, after smoothing by 0.1 eV.

| Energy (eV) | ε₂ |
| --- | --- |
| 3.38 | 4.86 |

#### Energy loss and films

A fast electron loses energy in proportion to −Im(1/ε), which peaks at a plasmon, where ε₁ passes through zero. A peak at which ε₁ stays far from zero comes from transitions between bands, and the main plasmon can lie above the range shown. Local fields, which are left out, move such peaks.

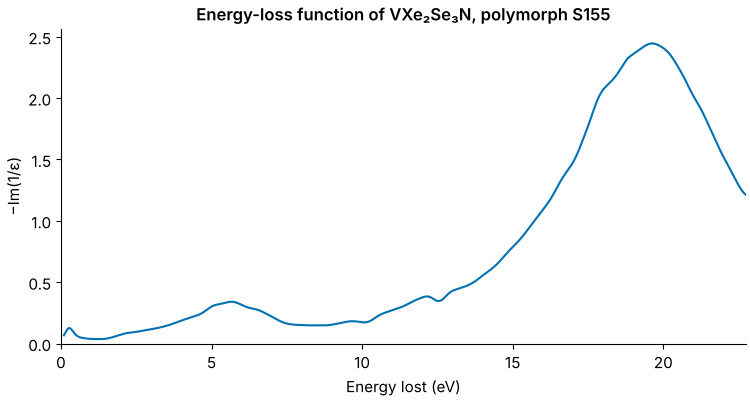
The loss function of the mean permittivity, as fast electrons would see it at small angles, smoothed by 0.1 eV.

| Peak (eV) | −Im(1/ε) | ε₁ there | ε₂ there |
| --- | --- | --- | --- |
| 19.64 | 2.45 | 0.14 | 0.36 |

A free-standing film of thickness d passes the share |(1 − r²) e^(iδ) / (1 − r² e^(2iδ))|² of the light, with r = (√ε − 1)/(√ε + 1) and δ = 2π √ε d/λ. The table gives it in %, for the mean permittivity.

| Wavelength (nm) | 5 nm | 20 nm | 50 nm |
| --- | --- | --- | --- |
| 193 | 77.1 | 42.0 | 14.9 |
| 248 | 71.6 | 32.9 | 8.3 |
| 355 | 67.4 | 29.1 | 10.0 |
| 405 | 70.7 | 32.7 | 13.8 |
| 486 | 75.2 | 37.8 | 18.3 |
| 589 | 78.8 | 42.4 | 21.3 |
| 656 | 81.1 | 45.3 | 23.2 |
| 1064 | 94.3 | 75.5 | 47.9 |
| 1550 | 96.2 | 83.8 | 61.5 |
| 2500 | 97.3 | 89.1 | 73.9 |

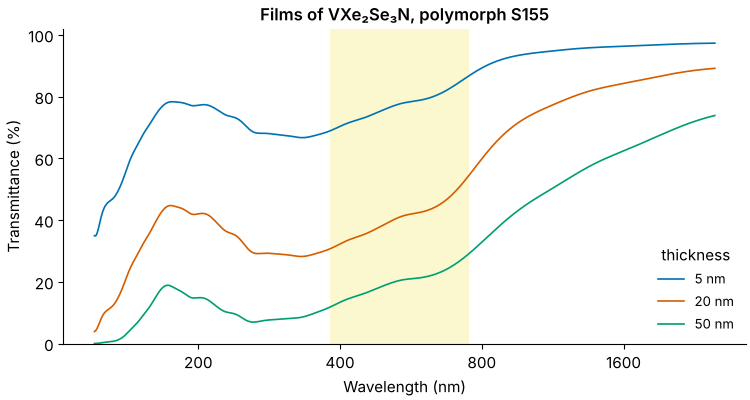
The transmittance of free-standing films of fine grains. Yellow marks the visible range.

#### Error bars

Each value was found again on each mesh alone. Its error bar is their standard deviation. The meshes are close to each other, and all have the same count along a₂ and a₃, so that covers only part of the sampling's error, and not the smearing, the functional or the assumed damping. Every mesh has the carriers' plasma energies, whose own error is left out.

|  | Value | 2×2×2 | 3×2×2 | 4×2×2 | ± |
| --- | --- | --- | --- | --- | --- |
| Plasma edge along x, where ε₁ first rises through zero (eV) | 0.43 | 0.42 | 0.42 | 0.44 | 0.01 |
| Reflectance at 193 nm (%) | 8.9 | 9.1 | 8.7 | 8.7 | 0.2 |
| Reflectance at 450 nm (%) | 24.5 | 24.7 | 24.4 | 24.4 | 0.1 |
| Reflectance at 589 nm (%) | 24.0 | 24.0 | 24.2 | 23.8 | 0.2 |
| Reflectance at 1550 nm (%) | 19.7 | 20.2 | 19.4 | 19.9 | 0.4 |

#### Limits

n, k, α, the loss function and the films use the plain mean of ε, which is rough wherever ε₁ has unlike signs along the axes.



Not in the ±: BoltzTraP2's plasma energies for S155 come from a run in another spin state, with a net moment of 8.9 μB against this spectrum's 0.0, so they and the infrared may not suit it.



Further known sources of error: the limited number of empty bands; the choice of spin order or orbital filling.

